# Simulated properties of Ba5Mg4Br18, polymorph S5

The nominal charges in Ba5Mg4Br18 are Ba +2, Mg +2 and Br -1. A structure search gave the polymorphs and their orderings their names. “The learned potential” is the interatomic potential of that search. Our DFT code, like VASP, is a plane-wave DFT code. These logs supplement a report on the compound, whose other calculations supply the inputs that aren't derived here.

S5, an ordered state, as relaxed in r²SCAN+rVV10 with no U, in fractional coordinates:
P1; a 7.021, b 8.110, c 30.064, α 87.2, β 86.8, γ 89.6
Ba 0.108 0.913 0.033
Ba 0.086 0.794 0.361
Ba 0.509 0.293 0.365
Ba 0.613 0.513 0.190
Ba 0.036 0.026 0.197
Ba 0.566 0.470 0.529
Ba 0.987 0.954 0.533
Ba 0.461 0.121 0.893
Ba 0.491 0.581 0.756
Ba 0.926 0.055 0.755
Mg 0.534 0.880 0.448
Mg 0.618 0.629 0.006
Mg 0.058 0.412 0.279
Mg 0.578 0.950 0.111
Mg 0.134 0.477 0.953
Mg 0.954 0.647 0.840
Mg 0.011 0.357 0.619
Mg 0.469 0.181 0.670
Br 0.744 0.241 0.264
Br 0.422 0.646 0.085
Br 0.160 0.413 0.194
Br 0.850 0.704 0.462
Br 0.893 0.769 0.127
Br 0.951 0.522 0.031
Br 0.281 0.133 0.101
Br 0.227 0.113 0.295
Br 0.219 0.052 0.432
Br 0.767 0.218 0.125
Br 0.702 0.169 0.463
Br 0.636 0.909 0.363
Br 0.367 0.587 0.433
Br 0.472 0.889 0.195
Br 0.955 0.411 0.364
Br 0.664 0.953 0.020
Br 0.374 0.576 0.294
Br 0.888 0.706 0.263
Br 0.039 0.664 0.753
Br 0.430 0.846 0.534
Br 0.620 0.894 0.692
Br 0.459 0.353 0.984
Br 0.145 0.056 0.646
Br 0.852 0.638 0.597
Br 0.687 0.171 0.594
Br 0.766 0.354 0.826
Br 0.839 0.643 0.924
Br 0.331 0.479 0.645
Br 0.345 0.762 0.952
Br 0.262 0.476 0.862
Br 0.031 0.175 0.946
Br 0.786 0.359 0.694
Br 0.127 0.934 0.846
Br 0.133 0.329 0.536
Br 0.639 0.836 0.825
Br 0.350 0.207 0.754
Ba has 7 or 8 Br at 3.07–3.77 Å; Mg has 6 Br at 2.57–2.89 Å.
By those neighbours, the Ba polyhedra share corners and edges with one another and form a three-dimensional network; the Mg polyhedra share corners and edges with one another and form isolated groups and chains. All the bonds between cations and anions together form a three-dimensional network.

A calculation below may use another cell or other axes, or relax the structure again.

## Charges and bonding of Ba5Mg4Br18 in polymorph S5

It is one ordered structure, in space group P1.

Bader's analysis divides space at the surfaces across which the electron density has no gradient, so that each nucleus has a basin. The basins were found in the density of all electrons, rebuilt from the projector-augmented waves, with the weights of Yu and Trinkle in critic2. The smooth valence density was then added up in them, since a grid can't resolve the cusps at the nuclei.

The cell has 54 atoms, and these vectors in Å, which fix the axes x, y and z and all fractional coordinates: a₁ = (7.0214, 0.0023, -0.0073); a₂ = (0.0510, 8.1096, 0.0020); a₃ = (1.7042, 1.4466, 29.9810). The density is that of r²SCAN+rVV10 in VASP at 600 eV, on a 3×2×1 mesh of k-points, and is tabulated on a grid of 120×144×512 points.

```
       N       E                     dE             d eps       ncg     rms          rms(c)
DAV:   1    -0.891890241502E+03   -0.89189E+03   -0.11692E+01  2184   0.885E+00    0.213E+00
DAV:   2    -0.891904319188E+03   -0.14078E-01   -0.99672E-01  3040   0.394E+00    0.156E+00
DAV:   3    -0.891831482807E+03    0.72836E-01   -0.31473E-01  2800   0.117E+00    0.393E-01
DAV:   4    -0.891835836928E+03   -0.43541E-02   -0.59756E-02  2504   0.473E-01    0.261E-01
DAV:   5    -0.891835816237E+03    0.20691E-04   -0.38550E-03  2960   0.196E-01    0.143E-01
DAV:   6    -0.891835451646E+03    0.36459E-03   -0.18815E-03  2456   0.906E-02    0.317E-02
DAV:   7    -0.891835491209E+03   -0.39564E-04   -0.39507E-04  2768   0.503E-02    0.231E-02
DAV:   8    -0.891835496527E+03   -0.53180E-05   -0.11950E-04  2296   0.218E-02
   1 F= -.89183550E+03 E0= -.89183550E+03  d E =-.948614E-27
```

This is critic2's table, with the atoms in order of atomic number. Volumes are in bohr³, each of 0.14818 Å³. The last column has the valence electrons in each basin, and the columns cp, ncp and mult, which label the sites, aren't used. Nor are Pop and Lap, the sums of the whole density and its Laplacian, which the cusps spoil.

```
* Integrated atomic properties
# Integrable properties 1 to 4
# Id   cp   ncp   Name  Z   mult     Volume            Pop             Lap          electrons
  1    1    1      Mg   12  --   4.06487598E+01  1.03214506E+01 -3.92228643E-02  3.35718492E-01
  2    2    2      Mg   12  --   4.32338498E+01  1.03029818E+01 -2.81299743E-02  3.29600310E-01
  3    3    3      Mg   12  --   4.05054442E+01  1.03323906E+01 -2.30132262E-02  3.36496566E-01
  4    4    4      Mg   12  --   4.13983489E+01  1.03021660E+01  5.76293875E-02  3.36256796E-01
  5    5    5      Mg   12  --   4.17294320E+01  1.03532609E+01 -1.94869736E-01  3.33959620E-01
  6    6    6      Mg   12  --   4.12235073E+01  1.02913363E+01  5.42629670E-02  3.30773035E-01
  7    7    7      Mg   12  --   4.16156507E+01  1.02457140E+01  2.17139761E-02  3.32589096E-01
  8    8    8      Mg   12  --   4.13480517E+01  1.04037497E+01  1.69582508E-01  3.32103664E-01
  9    9    9      Br   35  --   2.50717907E+02  3.49475057E+01  1.01791428E-01  7.79937302E+00
  10   10   10     Br   35  --   2.66355421E+02  3.45934923E+01  1.90393151E-01  7.82397402E+00
  11   11   11     Br   35  --   2.62580382E+02  3.45549035E+01  9.67699993E-03  7.79997465E+00
  12   12   12     Br   35  --   2.49088435E+02  3.45473158E+01 -1.04829880E-01  7.79764121E+00
  13   13   13     Br   35  --   2.41808011E+02  3.83809718E+01  3.18449981E-02  7.79599877E+00
  14   14   14     Br   35  --   2.66026345E+02  3.88198231E+01 -5.16884164E-02  7.81235052E+00
  15   15   15     Br   35  --   2.59076003E+02  3.61263715E+01 -6.28752655E-02  7.78350385E+00
  16   16   16     Br   35  --   2.56973320E+02  3.69163785E+01  3.92019253E-01  7.80702360E+00
  17   17   17     Br   35  --   2.49877095E+02  3.43365653E+01 -1.93658189E-01  7.80047708E+00
  18   18   18     Br   35  --   2.69892749E+02  3.51995547E+01 -2.50323972E-01  7.79982307E+00
  19   19   19     Br   35  --   2.57359771E+02  3.47858327E+01  4.08685595E-02  7.80746365E+00
  20   20   20     Br   35  --   2.62345839E+02  3.48482804E+01 -3.72619577E-01  7.79873024E+00
  21   21   21     Br   35  --   2.58658231E+02  3.44741920E+01 -3.77250620E-02  7.80821274E+00
  22   22   22     Br   35  --   2.64857816E+02  3.70360884E+01 -1.52040147E-01  7.79902662E+00
  23   23   23     Br   35  --   2.63510184E+02  3.44030608E+01  2.55701198E-01  7.80031775E+00
  24   24   24     Br   35  --   2.52400045E+02  3.46879497E+01  1.72461776E-01  7.82758173E+00
  25   25   25     Br   35  --   2.48729383E+02  3.71832114E+01 -8.14448110E-02  7.79910794E+00
  26   26   26     Br   35  --   2.56632433E+02  3.46959412E+01  2.00931849E-01  7.80833232E+00
  27   27   27     Br   35  --   2.67239741E+02  3.45066230E+01 -6.84775573E-01  7.79938045E+00
  28   28   28     Br   35  --   2.71302751E+02  3.44595901E+01 -4.90383389E-02  7.79783943E+00
  29   29   29     Br   35  --   2.72471120E+02  3.47274042E+01 -1.78642927E-01  7.79398245E+00
  30   30   30     Br   35  --   2.69060584E+02  3.51551874E+01  2.06644229E-01  7.82401419E+00
  31   31   31     Br   35  --   2.78545836E+02  3.44648160E+01  1.92817756E-01  7.83035467E+00
  32   32   32     Br   35  --   2.72917615E+02  3.48075307E+01  3.55297447E-02  7.79510394E+00
  33   33   33     Br   35  --   2.37282740E+02  3.43899396E+01  3.92200867E-02  7.81542394E+00
  34   34   34     Br   35  --   2.67853058E+02  4.78959975E+01 -5.18160071E-01  7.81112170E+00
  35   35   35     Br   35  --   2.54880111E+02  3.48549906E+01  7.07448931E-03  7.84964287E+00
  36   36   36     Br   35  --   2.78308258E+02  3.90603101E+01 -8.04768841E-01  7.83024278E+00
  37   37   37     Br   35  --   2.36908039E+02  3.44975762E+01 -2.24466831E-01  7.82075197E+00
  38   38   38     Br   35  --   2.51673282E+02  3.44147559E+01 -7.31828279E-02  7.82639195E+00
  39   39   39     Br   35  --   2.77217011E+02  3.59906388E+01 -2.33969788E-01  7.80493981E+00
  40   40   40     Br   35  --   2.33298381E+02  3.46669931E+01  1.82602188E-01  7.81693095E+00
  41   41   41     Br   35  --   2.50634909E+02  3.49902071E+01  1.67563177E-01  7.79722996E+00
  42   42   42     Br   35  --   2.68293461E+02  3.47065697E+01 -3.35530803E-01  7.80069708E+00
  43   43   43     Br   35  --   2.47267100E+02  3.45259029E+01  5.61496707E-01  7.79881799E+00
  44   44   44     Br   35  --   2.58857830E+02  3.81998132E+01  1.89503041E-01  7.80672747E+00
  45   45   45     Ba   56  --   1.85725055E+02  5.31683945E+01 -2.04639391E-01  8.44184480E+00
  46   46   46     Ba   56  --   1.83493158E+02  5.24786650E+01 -1.38096391E-01  8.42496564E+00
  47   47   47     Ba   56  --   1.83344135E+02  7.35302745E+01 -2.30491994E-02  8.42477928E+00
  48   48   48     Ba   56  --   1.87314496E+02  5.29715637E+01 -3.09717754E-02  8.41382779E+00
  49   49   49     Ba   56  --   1.81295080E+02  5.33944657E+01  1.03771185E-01  8.43652219E+00
  50   50   50     Ba   56  --   1.82835040E+02  5.31797315E+01  6.72280578E-01  8.43229438E+00
  51   51   51     Ba   56  --   1.84143925E+02  5.25877209E+01 -4.31556307E-02  8.42395291E+00
  52   52   52     Ba   56  --   2.02870348E+02  5.24779252E+01 -1.43955528E-01  8.38809241E+00
  53   53   53     Ba   56  --   1.85250988E+02  5.53143800E+01  5.63315739E-01  8.42051017E+00
  54   54   54     Ba   56  --   1.81985274E+02  6.22814486E+01  6.58148067E-01  8.43720570E+00
------------------------------------------------------------------------------------------------
  Sum                            1.15208617E+04  1.93078990E+03  3.78131970E-11  3.67999999E+02
```

critic2 took 36.1 s, reading the grids included, with 16 threads (AMD EPYC).

The basins hold 368.000 of the cell's 368 valence electrons, and fill 1707.22 of its 1707.22 Å³. An atom's charge is the valence count that the calculation gives it, less the electrons N in its basin. Its radius is that of a sphere of the basin's volume.

| Site | Atoms | Fractional position | Valence | N | Charge (e) | Volume (Å³) | Radius (Å) |
| --- | --- | --- | --- | --- | --- | --- | --- |
| Ba1 | 1 | 0.108 0.913 0.033 | 10 | 8.442 | +1.558 | 27.52 | 1.87 |
| Ba2 | 1 | 0.086 0.794 0.360 | 10 | 8.425 | +1.575 | 27.19 | 1.87 |
| Ba3 | 1 | 0.509 0.293 0.365 | 10 | 8.425 | +1.575 | 27.17 | 1.86 |
| Ba4 | 1 | 0.613 0.513 0.190 | 10 | 8.414 | +1.586 | 27.76 | 1.88 |
| Ba5 | 1 | 0.036 0.026 0.197 | 10 | 8.437 | +1.563 | 26.87 | 1.86 |
| Ba6 | 1 | 0.566 0.470 0.529 | 10 | 8.432 | +1.568 | 27.09 | 1.86 |
| Ba7 | 1 | 0.987 0.954 0.533 | 10 | 8.424 | +1.576 | 27.29 | 1.87 |
| Ba8 | 1 | 0.461 0.121 0.893 | 10 | 8.388 | +1.612 | 30.06 | 1.93 |
| Ba9 | 1 | 0.491 0.581 0.756 | 10 | 8.421 | +1.579 | 27.45 | 1.87 |
| Ba10 | 1 | 0.926 0.055 0.755 | 10 | 8.437 | +1.563 | 26.97 | 1.86 |
| Mg1 | 1 | 0.534 0.880 0.448 | 2 | 0.336 | +1.664 | 6.02 | 1.13 |
| Mg2 | 1 | 0.618 0.629 0.006 | 2 | 0.330 | +1.670 | 6.41 | 1.15 |
| Mg3 | 1 | 0.058 0.412 0.279 | 2 | 0.337 | +1.663 | 6.00 | 1.13 |
| Mg4 | 1 | 0.578 0.950 0.111 | 2 | 0.336 | +1.664 | 6.13 | 1.14 |
| Mg5 | 1 | 0.134 0.477 0.953 | 2 | 0.334 | +1.666 | 6.18 | 1.14 |
| Mg6 | 1 | 0.954 0.647 0.840 | 2 | 0.331 | +1.669 | 6.11 | 1.13 |
| Mg7 | 1 | 0.011 0.357 0.619 | 2 | 0.333 | +1.667 | 6.17 | 1.14 |
| Mg8 | 1 | 0.469 0.181 0.670 | 2 | 0.332 | +1.668 | 6.13 | 1.14 |
| Br1 | 1 | 0.744 0.241 0.264 | 7 | 7.799 | -0.799 | 37.15 | 2.07 |
| Br2 | 1 | 0.422 0.646 0.085 | 7 | 7.824 | -0.824 | 39.47 | 2.11 |
| Br3 | 1 | 0.160 0.413 0.194 | 7 | 7.800 | -0.800 | 38.91 | 2.10 |
| Br4 | 1 | 0.850 0.704 0.462 | 7 | 7.798 | -0.798 | 36.91 | 2.07 |
| Br5 | 1 | 0.893 0.769 0.127 | 7 | 7.796 | -0.796 | 35.83 | 2.05 |
| Br6 | 1 | 0.951 0.522 0.031 | 7 | 7.812 | -0.812 | 39.42 | 2.11 |
| Br7 | 1 | 0.281 0.133 0.101 | 7 | 7.784 | -0.784 | 38.39 | 2.09 |
| Br8 | 1 | 0.227 0.113 0.295 | 7 | 7.807 | -0.807 | 38.08 | 2.09 |
| Br9 | 1 | 0.219 0.052 0.432 | 7 | 7.801 | -0.801 | 37.03 | 2.07 |
| Br10 | 1 | 0.767 0.218 0.125 | 7 | 7.800 | -0.800 | 39.99 | 2.12 |
| Br11 | 1 | 0.702 0.169 0.464 | 7 | 7.808 | -0.808 | 38.14 | 2.09 |
| Br12 | 1 | 0.636 0.909 0.363 | 7 | 7.799 | -0.799 | 38.88 | 2.10 |
| Br13 | 1 | 0.367 0.587 0.433 | 7 | 7.808 | -0.808 | 38.33 | 2.09 |
| Br14 | 1 | 0.472 0.889 0.195 | 7 | 7.799 | -0.799 | 39.25 | 2.11 |
| Br15 | 1 | 0.955 0.411 0.364 | 7 | 7.800 | -0.800 | 39.05 | 2.10 |
| Br16 | 1 | 0.664 0.953 0.020 | 7 | 7.828 | -0.828 | 37.40 | 2.07 |
| Br17 | 1 | 0.374 0.576 0.294 | 7 | 7.799 | -0.799 | 36.86 | 2.06 |
| Br18 | 1 | 0.888 0.706 0.263 | 7 | 7.808 | -0.808 | 38.03 | 2.09 |
| Br19 | 1 | 0.039 0.664 0.753 | 7 | 7.799 | -0.799 | 39.60 | 2.11 |
| Br20 | 1 | 0.430 0.846 0.534 | 7 | 7.798 | -0.798 | 40.20 | 2.13 |
| Br21 | 1 | 0.620 0.894 0.692 | 7 | 7.794 | -0.794 | 40.38 | 2.13 |
| Br22 | 1 | 0.459 0.353 0.984 | 7 | 7.824 | -0.824 | 39.87 | 2.12 |
| Br23 | 1 | 0.145 0.056 0.646 | 7 | 7.830 | -0.830 | 41.28 | 2.14 |
| Br24 | 1 | 0.852 0.638 0.597 | 7 | 7.795 | -0.795 | 40.44 | 2.13 |
| Br25 | 1 | 0.687 0.171 0.594 | 7 | 7.815 | -0.815 | 35.16 | 2.03 |
| Br26 | 1 | 0.766 0.354 0.826 | 7 | 7.811 | -0.811 | 39.69 | 2.12 |
| Br27 | 1 | 0.839 0.642 0.924 | 7 | 7.850 | -0.850 | 37.77 | 2.08 |
| Br28 | 1 | 0.331 0.479 0.645 | 7 | 7.830 | -0.830 | 41.24 | 2.14 |
| Br29 | 1 | 0.345 0.762 0.952 | 7 | 7.821 | -0.821 | 35.11 | 2.03 |
| Br30 | 1 | 0.262 0.476 0.862 | 7 | 7.826 | -0.826 | 37.29 | 2.07 |
| Br31 | 1 | 0.031 0.175 0.946 | 7 | 7.805 | -0.805 | 41.08 | 2.14 |
| Br32 | 1 | 0.786 0.359 0.694 | 7 | 7.817 | -0.817 | 34.57 | 2.02 |
| Br33 | 1 | 0.127 0.934 0.846 | 7 | 7.797 | -0.797 | 37.14 | 2.07 |
| Br34 | 1 | 0.133 0.329 0.536 | 7 | 7.801 | -0.801 | 39.76 | 2.12 |
| Br35 | 1 | 0.639 0.836 0.825 | 7 | 7.799 | -0.799 | 36.64 | 2.06 |
| Br36 | 1 | 0.350 0.207 0.754 | 7 | 7.807 | -0.807 | 38.36 | 2.09 |

For an error bar the charges were found again in r²SCAN with lighter settings: 500 eV, a 2×1×1 mesh, a grid of 100×120×432 points and no rVV10.

```
* Integrated atomic properties
# Integrable properties 1 to 4
# Id   cp   ncp   Name  Z   mult     Volume            Pop             Lap          electrons
  1    1    1      Mg   12  --   4.07609110E+01  1.00559037E+01  4.70324968E-02  3.35127625E-01
  2    2    2      Mg   12  --   4.33395667E+01  1.01162747E+01 -4.13416869E-02  3.29582755E-01
  3    3    3      Mg   12  --   4.06253413E+01  1.01119355E+01  1.09908362E-01  3.36056370E-01
  4    4    4      Mg   12  --   4.15034506E+01  1.07173300E+01 -3.24290829E-01  3.35631199E-01
  5    5    5      Mg   12  --   4.18362593E+01  1.02774275E+01  4.63271723E-02  3.33905512E-01
  6    6    6      Mg   12  --   4.13510418E+01  1.01400896E+01 -4.78796900E-01  3.30544749E-01
  7    7    7      Mg   12  --   4.17304154E+01  1.04282072E+01  1.03999164E-01  3.32600065E-01
  8    8    8      Mg   12  --   4.14620792E+01  1.02696041E+01  2.39132548E-01  3.32081796E-01
  9    9    9      Br   35  --   2.50603295E+02  3.49606843E+01  1.58497880E-01  7.80093527E+00
  10   10   10     Br   35  --   2.66280372E+02  3.44262135E+01  8.55362552E-02  7.82504917E+00
  11   11   11     Br   35  --   2.62830924E+02  3.47381426E+01  6.05476482E-02  7.80334946E+00
  12   12   12     Br   35  --   2.48977662E+02  3.42936609E+01 -2.83685329E-01  7.79933329E+00
  13   13   13     Br   35  --   2.41668934E+02  3.53758788E+01 -9.29732716E-05  7.79736783E+00
  14   14   14     Br   35  --   2.66183851E+02  3.44261602E+01  6.21995728E-01  7.81392163E+00
  15   15   15     Br   35  --   2.58926461E+02  3.62617480E+01 -2.38976015E-01  7.78420332E+00
  16   16   16     Br   35  --   2.56879484E+02  3.42600200E+01  1.04095021E-01  7.80735053E+00
  17   17   17     Br   35  --   2.49744230E+02  3.79999866E+01 -4.29222220E-01  7.80170179E+00
  18   18   18     Br   35  --   2.69810088E+02  3.56139396E+01 -1.79416107E-01  7.80118841E+00
  19   19   19     Br   35  --   2.57290804E+02  3.53595190E+01  2.75708693E-01  7.80865718E+00
  20   20   20     Br   35  --   2.62579061E+02  3.43940578E+01  2.47682936E-01  7.80164587E+00
  21   21   21     Br   35  --   2.58562838E+02  3.45074978E+01  3.09517122E-01  7.80854807E+00
  22   22   22     Br   35  --   2.65063987E+02  3.44807190E+01  1.14881456E-01  7.80107109E+00
  23   23   23     Br   35  --   2.63743667E+02  3.42003002E+01  2.71933567E-01  7.80307864E+00
  24   24   24     Br   35  --   2.52450743E+02  3.42671689E+01  3.37737288E-01  7.82714669E+00
  25   25   25     Br   35  --   2.48604330E+02  3.46665538E+01 -2.29621934E-01  7.80039356E+00
  26   26   26     Br   35  --   2.56536846E+02  3.56205290E+01 -8.15352036E-02  7.80876260E+00
  27   27   27     Br   35  --   2.67498674E+02  3.43177945E+01 -3.06725934E-02  7.80380622E+00
  28   28   28     Br   35  --   2.71501061E+02  3.46701235E+01  5.16503461E-02  7.80062817E+00
  29   29   29     Br   35  --   2.72511089E+02  3.77271811E+01  1.79201763E-01  7.79453278E+00
  30   30   30     Br   35  --   2.69042725E+02  3.56577869E+01 -9.17405308E-02  7.82597989E+00
  31   31   31     Br   35  --   2.78362203E+02  3.44399308E+01 -1.09093814E-01  7.83081321E+00
  32   32   32     Br   35  --   2.72950254E+02  3.45269977E+01 -5.84459473E-02  7.79557631E+00
  33   33   33     Br   35  --   2.37187619E+02  3.43029062E+01 -1.18104884E-01  7.81628867E+00
  34   34   34     Br   35  --   2.67772245E+02  3.43391008E+01  7.86397352E-02  7.81288801E+00
  35   35   35     Br   35  --   2.54871558E+02  4.38865689E+01 -1.11165810E-01  7.84951866E+00
  36   36   36     Br   35  --   2.78135592E+02  3.42944417E+01 -1.95363266E-01  7.83080584E+00
  37   37   37     Br   35  --   2.36831384E+02  3.42801204E+01 -4.27355086E-01  7.82203312E+00
  38   38   38     Br   35  --   2.51621907E+02  3.60679005E+01 -2.36458917E-02  7.82833772E+00
  39   39   39     Br   35  --   2.77084267E+02  3.49641829E+01  7.44903983E-01  7.80296592E+00
  40   40   40     Br   35  --   2.33183514E+02  3.48108195E+01 -2.19529656E-01  7.81703334E+00
  41   41   41     Br   35  --   2.50581457E+02  3.44535686E+01  6.11169946E-03  7.79812318E+00
  42   42   42     Br   35  --   2.68503102E+02  3.42060972E+01  3.49964426E-02  7.80319838E+00
  43   43   43     Br   35  --   2.47106364E+02  3.46662961E+01 -1.58095696E-01  7.80099530E+00
  44   44   44     Br   35  --   2.59053833E+02  3.83681000E+01  5.79239031E-01  7.80849004E+00
  45   45   45     Ba   56  --   1.85720407E+02  5.18033609E+01 -2.12201017E-01  8.43776171E+00
  46   46   46     Ba   56  --   1.83418399E+02  5.21566532E+01 -1.20307969E-02  8.42045858E+00
  47   47   47     Ba   56  --   1.83276775E+02  5.40543357E+01 -5.23201202E-01  8.42036172E+00
  48   48   48     Ba   56  --   1.87225902E+02  5.24528943E+01  1.85724936E-01  8.40928105E+00
  49   49   49     Ba   56  --   1.81237295E+02  5.25994398E+01 -5.33869983E-02  8.43222699E+00
  50   50   50     Ba   56  --   1.82754246E+02  5.11838787E+01 -9.19581370E-02  8.42743681E+00
  51   51   51     Ba   56  --   1.84058912E+02  5.15344947E+01  1.66502832E-01  8.41940057E+00
  52   52   52     Ba   56  --   2.02905404E+02  5.30262714E+01 -3.78799264E-01  8.38242352E+00
  53   53   53     Ba   56  --   1.85168426E+02  5.25767235E+01  1.57592780E-01  8.41605591E+00
  54   54   54     Ba   56  --   1.81950486E+02  5.13794221E+01 -2.17327100E-01  8.43334411E+00
------------------------------------------------------------------------------------------------
  Sum                            1.15208617E+04  1.87471694E+03  8.88270013E-12  3.68000000E+02
```

critic2 took 30.1 s, reading the grids included, with 16 threads (AMD EPYC).

Then they were found with those settings in the hybrid HSE06.

```
       N       E                     dE             d eps       ncg     rms          rms(c)
DAV:   1    -0.241696630733E+03   -0.24170E+03   -0.98036E+00  1184   0.813E+00    0.386E+00
DAV:   2    -0.241750671282E+03   -0.54041E-01   -0.29798E-01  1552   0.222E+00    0.308E+00
DAV:   3    -0.241740565801E+03    0.10105E-01   -0.15280E-02  1440   0.441E-01    0.233E+00
DAV:   4    -0.241737072482E+03    0.34933E-02   -0.98937E-03  1176   0.186E-01    0.174E+00
DAV:   5    -0.241736898610E+03    0.17387E-03   -0.50312E-03  1056   0.132E-01    0.130E+00
DAV:   6    -0.241737357517E+03   -0.45891E-03   -0.13046E-03   728   0.114E-01    0.977E-01
DAV:   7    -0.241737763154E+03   -0.40564E-03   -0.57025E-04   696   0.137E-01    0.734E-01
DAV:   8    -0.241738070379E+03   -0.30723E-03   -0.59372E-04   672   0.143E-01    0.551E-01
DAV:   9    -0.241738315539E+03   -0.24516E-03   -0.52401E-04   648   0.145E-01    0.414E-01
DAV:  10    -0.241738503864E+03   -0.18833E-03   -0.43649E-04   624   0.130E-01    0.311E-01
DAV:  11    -0.241738643061E+03   -0.13920E-03   -0.33175E-04   624   0.121E-01    0.234E-01
DAV:  12    -0.241738744682E+03   -0.10162E-03   -0.24283E-04   600   0.101E-01    0.176E-01
DAV:  13    -0.241738818293E+03   -0.73611E-04   -0.17110E-04   600   0.902E-02    0.132E-01
DAV:  14    -0.241738870726E+03   -0.52433E-04   -0.11749E-04   576   0.726E-02
   1 F= -.24173887E+03 E0= -.24173887E+03  d E =-.520748E-24
```

```
* Integrated atomic properties
# Integrable properties 1 to 4
# Id   cp   ncp   Name  Z   mult     Volume            Pop             Lap          electrons
  1    1    1      Mg   12  --   4.10644028E+01  1.00696107E+01  4.18460942E-02  3.48056691E-01
  2    2    2      Mg   12  --   4.37019331E+01  1.01298338E+01 -4.02685340E-02  3.42460228E-01
  3    3    3      Mg   12  --   4.09280607E+01  1.01256258E+01  1.08276525E-01  3.48969392E-01
  4    4    4      Mg   12  --   4.18262045E+01  1.07311053E+01 -3.02667262E-01  3.48566631E-01
  5    5    5      Mg   12  --   4.21659919E+01  1.02909707E+01  3.92868156E-02  3.46772312E-01
  6    6    6      Mg   12  --   4.16757975E+01  1.01538854E+01 -4.71066593E-01  3.43533558E-01
  7    7    7      Mg   12  --   4.20582578E+01  1.04418449E+01  6.93973677E-02  3.45478381E-01
  8    8    8      Mg   12  --   4.17850271E+01  1.02832588E+01  2.35821658E-01  3.44961634E-01
  9    9    9      Br   35  --   2.50756004E+02  3.49600640E+01  1.58924856E-01  7.80018217E+00
  10   10   10     Br   35  --   2.66324784E+02  3.44233385E+01  6.47684347E-02  7.82238825E+00
  11   11   11     Br   35  --   2.62963416E+02  3.47370249E+01  4.74768139E-02  7.80193445E+00
  12   12   12     Br   35  --   2.49124458E+02  3.42929179E+01 -2.75830631E-01  7.79843845E+00
  13   13   13     Br   35  --   2.41794616E+02  3.53750884E+01  6.51769188E-03  7.79612337E+00
  14   14   14     Br   35  --   2.66183466E+02  3.44206613E+01  5.75219488E-01  7.80934656E+00
  15   15   15     Br   35  --   2.59017967E+02  3.62606784E+01 -2.19704849E-01  7.78307755E+00
  16   16   16     Br   35  --   2.57011133E+02  3.42596596E+01  1.01083538E-01  7.80702832E+00
  17   17   17     Br   35  --   2.49885574E+02  3.79991790E+01 -4.27253876E-01  7.80076963E+00
  18   18   18     Br   35  --   2.69850826E+02  3.56130374E+01 -1.89400957E-01  7.80001616E+00
  19   19   19     Br   35  --   2.57425336E+02  3.53591649E+01  2.67788995E-01  7.80822800E+00
  20   20   20     Br   35  --   2.62752061E+02  3.43928610E+01  2.19310561E-01  7.80069448E+00
  21   21   21     Br   35  --   2.58702098E+02  3.45071655E+01  3.17721188E-01  7.80817188E+00
  22   22   22     Br   35  --   2.65227521E+02  3.44796055E+01  9.92706921E-02  7.79973905E+00
  23   23   23     Br   35  --   2.63908636E+02  3.41992195E+01  2.80520561E-01  7.80216470E+00
  24   24   24     Br   35  --   2.52464145E+02  3.42644588E+01  3.37491476E-01  7.82486272E+00
  25   25   25     Br   35  --   2.48744805E+02  3.46658680E+01 -2.30717536E-01  7.79969857E+00
  26   26   26     Br   35  --   2.56659425E+02  3.56201728E+01 -6.99821147E-02  7.80830707E+00
  27   27   27     Br   35  --   2.67636421E+02  3.43161461E+01 -1.56038162E-02  7.80215932E+00
  28   28   28     Br   35  --   2.71661797E+02  3.46688661E+01  7.91732728E-02  7.79957720E+00
  29   29   29     Br   35  --   2.72535727E+02  3.77257386E+01  1.82767601E-01  7.79345215E+00
  30   30   30     Br   35  --   2.68996504E+02  3.56531072E+01 -9.33133439E-02  7.82254845E+00
  31   31   31     Br   35  --   2.78501830E+02  3.44365684E+01 -9.92786343E-02  7.82800934E+00
  32   32   32     Br   35  --   2.72956161E+02  3.45252677E+01 -5.60717953E-02  7.79445290E+00
  33   33   33     Br   35  --   2.37180395E+02  3.43000293E+01 -1.06157659E-01  7.81343539E+00
  34   34   34     Br   35  --   2.67918063E+02  3.43386983E+01  7.09565095E-02  7.81251189E+00
  35   35   35     Br   35  --   2.54804240E+02  4.38811955E+01 -1.43758012E-01  7.84467689E+00
  36   36   36     Br   35  --   2.78256535E+02  3.42909098E+01 -1.91579245E-01  7.82785303E+00
  37   37   37     Br   35  --   2.36836601E+02  3.42768735E+01 -3.73807498E-01  7.81922858E+00
  38   38   38     Br   35  --   2.51651266E+02  3.60653170E+01 -1.67053794E-03  7.82576832E+00
  39   39   39     Br   35  --   2.77212831E+02  3.49627714E+01  7.52236470E-01  7.80275123E+00
  40   40   40     Br   35  --   2.33161181E+02  3.48079561E+01 -2.17767780E-01  7.81394201E+00
  41   41   41     Br   35  --   2.50655272E+02  3.44530124E+01  5.38181743E-03  7.79751726E+00
  42   42   42     Br   35  --   2.68689247E+02  3.42047061E+01  5.35323659E-02  7.80211501E+00
  43   43   43     Br   35  --   2.47164538E+02  3.46651978E+01 -1.51729189E-01  7.79970725E+00
  44   44   44     Br   35  --   2.59221586E+02  3.83672427E+01  5.98311424E-01  7.80725826E+00
  45   45   45     Ba   56  --   1.85141804E+02  5.17978417E+01 -2.39067896E-01  8.43246967E+00
  46   46   46     Ba   56  --   1.82814318E+02  5.21520216E+01 -5.53272091E-03  8.41598730E+00
  47   47   47     Ba   56  --   1.82668620E+02  5.40497454E+01 -5.17380671E-01  8.41586622E+00
  48   48   48     Ba   56  --   1.86613423E+02  5.24482394E+01  1.93626530E-01  8.40454111E+00
  49   49   49     Ba   56  --   1.80627763E+02  5.25949573E+01 -3.51167915E-02  8.42768483E+00
  50   50   50     Ba   56  --   1.82149029E+02  5.11794780E+01 -9.44105243E-02  8.42313090E+00
  51   51   51     Ba   56  --   1.83444431E+02  5.15300022E+01  1.44420218E-01  8.41499031E+00
  52   52   52     Ba   56  --   2.02458335E+02  5.30216896E+01 -4.16224927E-01  8.37830662E+00
  53   53   53     Ba   56  --   1.84555231E+02  5.25719903E+01  1.56389218E-01  8.41129128E+00
  54   54   54     Ba   56  --   1.81346647E+02  5.13749437E+01 -2.22154790E-01  8.42879728E+00
------------------------------------------------------------------------------------------------
  Sum                            1.15208617E+04  1.87471681E+03  3.16766058E-11  3.68000000E+02
```

The error bar is the root of the sum of the squares of the two changes in each element's mean. It covers the settings and the choice between these two functionals, and not the choice of how to divide space.

| Element | First run (e) | Lighter settings (e) | HSE06 (e) | ± |
| --- | --- | --- | --- | --- |
| Ba | +1.576 | +1.580 | +1.585 | 0.006 |
| Mg | +1.667 | +1.667 | +1.654 | 0.013 |
| Br | -0.808 | -0.809 | -0.808 | 0.002 |

Hirshfeld's rule divides space otherwise. It shares the density at each point among the atoms in proportion to their free, neutral densities, and usually gives smaller charges. Here it was applied to the smooth valence density of the first run.

```
* Integrated atomic properties
# Integrable properties 1 to 4
# Id   cp   ncp   Name  Z   mult     Volume            Pop             Lap          electrons
  1    1    1      Mg   12  --   1.32049145E+02  1.17133998E+01  2.13429113E+00  1.73919142E+00
  2    2    2      Mg   12  --   1.50521453E+02  1.16727824E+01  2.25613432E+00  1.70189207E+00
  3    3    3      Mg   12  --   1.31801737E+02  1.17281224E+01  2.14522658E+00  1.74370945E+00
  4    4    4      Mg   12  --   1.38121465E+02  1.16888526E+01  2.16078812E+00  1.73242786E+00
  5    5    5      Mg   12  --   1.43427698E+02  1.17462698E+01  2.26003481E+00  1.73087974E+00
  6    6    6      Mg   12  --   1.39510653E+02  1.16799578E+01  2.24919826E+00  1.72605737E+00
  7    7    7      Mg   12  --   1.43249510E+02  1.16317360E+01  2.23125411E+00  1.72401280E+00
  8    8    8      Mg   12  --   1.41749824E+02  1.17925598E+01  2.24123540E+00  1.72641635E+00
  9    9    9      Br   35  --   1.89342765E+02  3.42623588E+01 -1.42534430E+00  7.12721924E+00
  10   10   10     Br   35  --   2.01233196E+02  3.38889488E+01 -1.34033759E+00  7.12714291E+00
  11   11   11     Br   35  --   1.96268224E+02  3.38821389E+01 -1.36265043E+00  7.13792627E+00
  12   12   12     Br   35  --   1.88640381E+02  3.38611312E+01 -1.42407066E+00  7.12454567E+00
  13   13   13     Br   35  --   1.84997033E+02  3.76998077E+01 -1.43154309E+00  7.12846848E+00
  14   14   14     Br   35  --   2.05298207E+02  3.81277905E+01 -1.24447330E+00  7.12521389E+00
  15   15   15     Br   35  --   2.02236234E+02  3.54928299E+01 -1.24819306E+00  7.15971197E+00
  16   16   16     Br   35  --   1.91280687E+02  3.62359712E+01 -1.43125099E+00  7.13915751E+00
  17   17   17     Br   35  --   1.89421373E+02  3.36507055E+01 -1.41247131E+00  7.12709236E+00
  18   18   18     Br   35  --   2.03838620E+02  3.45587476E+01 -1.28510948E+00  7.16840106E+00
  19   19   19     Br   35  --   1.91988392E+02  3.41066283E+01 -1.41381488E+00  7.14027511E+00
  20   20   20     Br   35  --   1.95850763E+02  3.41762157E+01 -1.36445651E+00  7.13756497E+00
  21   21   21     Br   35  --   1.92251851E+02  3.37918116E+01 -1.42356296E+00  7.13820864E+00
  22   22   22     Br   35  --   1.97048112E+02  3.63662864E+01 -1.36817771E+00  7.13997516E+00
  23   23   23     Br   35  --   1.96510649E+02  3.37324593E+01 -1.36181644E+00  7.14061183E+00
  24   24   24     Br   35  --   1.88787474E+02  3.39734368E+01 -1.37930785E+00  7.12171724E+00
  25   25   25     Br   35  --   1.89084704E+02  3.65029882E+01 -1.40964239E+00  7.13127038E+00
  26   26   26     Br   35  --   1.91995557E+02  3.40180804E+01 -1.40295314E+00  7.14213952E+00
  27   27   27     Br   35  --   1.98426133E+02  3.38301516E+01 -1.36979869E+00  7.13397280E+00
  28   28   28     Br   35  --   2.01103247E+02  3.37899376E+01 -1.36968225E+00  7.13974148E+00
  29   29   29     Br   35  --   2.06915761E+02  3.40974574E+01 -1.26195891E+00  7.17352584E+00
  30   30   30     Br   35  --   2.02821919E+02  3.44633192E+01 -1.27264485E+00  7.13726201E+00
  31   31   31     Br   35  --   2.07234525E+02  3.37434409E+01 -1.35142694E+00  7.11501327E+00
  32   32   32     Br   35  --   2.07520784E+02  3.41772876E+01 -1.25640683E+00  7.17408024E+00
  33   33   33     Br   35  --   1.80787853E+02  3.36811391E+01 -1.42155171E+00  7.11703197E+00
  34   34   34     Br   35  --   1.97187723E+02  4.72284779E+01 -1.43740694E+00  7.15508875E+00
  35   35   35     Br   35  --   1.91513550E+02  3.41254810E+01 -1.30842724E+00  7.12138508E+00
  36   36   36     Br   35  --   2.08270838E+02  3.83435583E+01 -1.33759287E+00  7.11866526E+00
  37   37   37     Br   35  --   1.80657864E+02  3.37911020E+01 -1.39426925E+00  7.12410925E+00
  38   38   38     Br   35  --   1.89656527E+02  3.37103789E+01 -1.38125280E+00  7.13005350E+00
  39   39   39     Br   35  --   2.06079031E+02  3.53478687E+01 -1.26975628E+00  7.17047779E+00
  40   40   40     Br   35  --   1.78293927E+02  3.39550269E+01 -1.42120595E+00  7.11519715E+00
  41   41   41     Br   35  --   1.92000857E+02  3.43685296E+01 -1.27391405E+00  7.18560062E+00
  42   42   42     Br   35  --   1.98864867E+02  3.40354995E+01 -1.36439188E+00  7.14033923E+00
  43   43   43     Br   35  --   1.86381770E+02  3.38505296E+01 -1.41948989E+00  7.13689449E+00
  44   44   44     Br   35  --   1.90378991E+02  3.75179732E+01 -1.42430239E+00  7.13636687E+00
  45   45   45     Ba   56  --   3.32497996E+02  5.45146906E+01  3.16028078E+00  9.74123155E+00
  46   46   46     Ba   56  --   3.29881320E+02  5.38158643E+01  3.12838305E+00  9.72054265E+00
  47   47   47     Ba   56  --   3.30579942E+02  7.48689570E+01  3.13104547E+00  9.72191467E+00
  48   48   48     Ba   56  --   3.41262401E+02  5.43062944E+01  3.14676980E+00  9.70836932E+00
  49   49   49     Ba   56  --   3.27103437E+02  5.47383186E+01  3.14263494E+00  9.73804050E+00
  50   50   50     Ba   56  --   3.36577749E+02  5.45221072E+01  3.13884113E+00  9.73207080E+00
  51   51   51     Ba   56  --   3.41744243E+02  5.39284187E+01  3.15701335E+00  9.72343278E+00
  52   52   52     Ba   56  --   3.70693027E+02  5.37710101E+01  3.06406616E+00  9.64565425E+00
  53   53   53     Ba   56  --   3.38571967E+02  5.66550718E+01  3.16573607E+00  9.72004454E+00
  54   54   54     Ba   56  --   3.31347785E+02  6.36299956E+01  3.15172235E+00  9.74266331E+00
------------------------------------------------------------------------------------------------
  Sum                            1.15208617E+04  1.93078990E+03  1.20391919E-09  3.67999999E+02
```

critic2 took 41.2 s, reading the grids included, with 16 threads (AMD EPYC).

| Element | Valence | Mean N | Hirshfeld charge (e) | Bader charge (e) |
| --- | --- | --- | --- | --- |
| Ba | 10 | 9.719 | +0.281 | +1.576 |
| Mg | 2 | 1.728 | +0.272 | +1.667 |
| Br | 7 | 7.138 | -0.138 | -0.808 |

The nominal charges are oxidation states that were assumed with the composition, and not calculated, so they need not be this structure's. Against them the mean Bader charges are Ba +1.58 for +2 (79%), Mg +1.67 for +2 (83%) and Br -0.81 for -1 (81%).

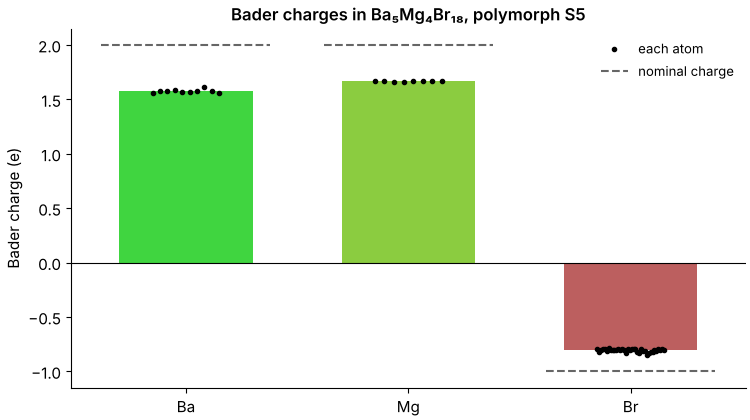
The Bader charge of each atom (dots) and each element's mean (bars), with the assumed nominal charges (dashed).

Neighbours are pairs with no third atom in the sphere that they span, and within 1.2 times either atom's nearest distance, with each distance scaled by the two covalent radii. A contact with under a fifth of the density of the densest one between the same elements is left out, as is one whose line dips twice. Along each pair's straight line the density of all electrons was interpolated, and its least value found. That lies close to the bond critical point of an unbent bond. It is low where closed shells touch, and higher where electrons are shared. Its place divides the distance into two radii.

| Pair | Distance (Å) | In the cell | Least density (e/Å³) | First radius (Å) | Second radius (Å) |
| --- | --- | --- | --- | --- | --- |
| Mg4–Br7 | 2.573 | 1 | 0.197 | 0.95 | 1.62 |
| Mg5–Br31 | 2.583 | 1 | 0.193 | 0.96 | 1.63 |
| Mg7–Br24 | 2.605 | 1 | 0.182 | 0.96 | 1.64 |
| Mg6–Br27 | 2.610 | 1 | 0.172 | 0.97 | 1.64 |
| Mg7–Br34 | 2.614 | 1 | 0.180 | 0.97 | 1.65 |
| Mg4–Br14 | 2.615 | 1 | 0.180 | 0.97 | 1.65 |
| Mg3–Br3 | 2.618 | 1 | 0.179 | 0.97 | 1.65 |
| Mg8–Br21 | 2.619 | 1 | 0.176 | 0.97 | 1.65 |
| Mg1–Br12 | 2.620 | 1 | 0.178 | 0.97 | 1.65 |
| Mg4–Br10 | 2.623 | 1 | 0.175 | 0.97 | 1.65 |
| Mg2–Br6 | 2.628 | 1 | 0.179 | 0.97 | 1.66 |
| Mg3–Br15 | 2.629 | 1 | 0.175 | 0.97 | 1.66 |
| Mg5–Br27 | 2.630 | 1 | 0.173 | 0.97 | 1.66 |
| Mg6–Br19 | 2.630 | 1 | 0.175 | 0.97 | 1.66 |
| Mg7–Br28 | 2.635 | 1 | 0.171 | 0.97 | 1.66 |
| Mg2–Br22 | 2.636 | 1 | 0.170 | 0.98 | 1.66 |
| Mg5–Br6 | 2.637 | 1 | 0.172 | 0.98 | 1.66 |
| Mg8–Br36 | 2.646 | 1 | 0.166 | 0.98 | 1.67 |
| Mg8–Br23 | 2.647 | 1 | 0.167 | 0.98 | 1.67 |
| Mg6–Br33 | 2.650 | 1 | 0.164 | 0.98 | 1.67 |
| Mg1–Br9 | 2.656 | 1 | 0.164 | 0.98 | 1.67 |
| Mg6–Br30 | 2.657 | 1 | 0.159 | 0.98 | 1.67 |
| Mg1–Br20 | 2.662 | 1 | 0.162 | 0.98 | 1.68 |
| Mg3–Br17 | 2.666 | 1 | 0.161 | 0.99 | 1.68 |
| Mg8–Br25 | 2.667 | 1 | 0.153 | 0.99 | 1.68 |
| Mg1–Br4 | 2.674 | 1 | 0.158 | 0.99 | 1.68 |
| Mg5–Br22 | 2.676 | 1 | 0.159 | 0.99 | 1.69 |
| Mg7–Br32 | 2.682 | 1 | 0.148 | 0.99 | 1.69 |
| Mg2–Br2 | 2.683 | 1 | 0.158 | 0.99 | 1.69 |
| Mg8–Br28 | 2.687 | 1 | 0.157 | 0.99 | 1.69 |
| Mg3–Br1 | 2.688 | 1 | 0.153 | 0.99 | 1.69 |
| Mg3–Br18 | 2.691 | 1 | 0.150 | 1.00 | 1.70 |
| Mg4–Br5 | 2.693 | 1 | 0.152 | 1.00 | 1.70 |
| Mg1–Br11 | 2.707 | 1 | 0.145 | 1.00 | 1.71 |
| Mg2–Br16 | 2.713 | 1 | 0.147 | 1.00 | 1.71 |
| Mg7–Br23 | 2.715 | 1 | 0.147 | 1.00 | 1.71 |
| Mg1–Br13 | 2.721 | 1 | 0.141 | 1.01 | 1.71 |
| Mg6–Br35 | 2.722 | 1 | 0.141 | 1.01 | 1.71 |
| Mg3–Br8 | 2.726 | 1 | 0.139 | 1.01 | 1.72 |
| Mg5–Br29 | 2.751 | 1 | 0.129 | 1.02 | 1.73 |
| Mg2–Br29 | 2.766 | 1 | 0.130 | 1.02 | 1.74 |
| Mg4–Br16 | 2.771 | 1 | 0.126 | 1.03 | 1.75 |
| Mg6–Br26 | 2.784 | 1 | 0.122 | 1.03 | 1.75 |
| Mg8–Br32 | 2.813 | 1 | 0.117 | 1.04 | 1.77 |
| Mg2–Br27 | 2.843 | 1 | 0.102 | 1.05 | 1.79 |
| Mg5–Br30 | 2.853 | 1 | 0.106 | 1.06 | 1.80 |
| Mg4–Br2 | 2.861 | 1 | 0.109 | 1.06 | 1.80 |
| Mg7–Br25 | 2.885 | 1 | 0.101 | 1.07 | 1.82 |
| Ba1–Br7 | 3.074 | 1 | 0.203 | 1.51 | 1.57 |
| Ba1–Br16 | 3.175 | 1 | 0.162 | 1.56 | 1.62 |
| Ba1–Br29 | 3.181 | 1 | 0.163 | 1.56 | 1.62 |
| Ba6–Br25 | 3.184 | 1 | 0.161 | 1.56 | 1.62 |
| Ba10–Br32 | 3.193 | 1 | 0.159 | 1.56 | 1.63 |
| Ba6–Br20 | 3.201 | 1 | 0.156 | 1.57 | 1.63 |
| Ba9–Br36 | 3.204 | 1 | 0.155 | 1.57 | 1.63 |
| Ba9–Br21 | 3.210 | 1 | 0.151 | 1.57 | 1.64 |
| Ba4–Br14 | 3.214 | 1 | 0.152 | 1.57 | 1.64 |
| Ba7–Br4 | 3.217 | 1 | 0.152 | 1.58 | 1.64 |
| Ba7–Br34 | 3.221 | 1 | 0.149 | 1.58 | 1.64 |
| Ba3–Br17 | 3.225 | 1 | 0.150 | 1.58 | 1.64 |
| Ba7–Br20 | 3.226 | 1 | 0.146 | 1.58 | 1.65 |
| Ba4–Br1 | 3.227 | 1 | 0.149 | 1.58 | 1.65 |
| Ba9–Br35 | 3.228 | 1 | 0.146 | 1.58 | 1.65 |
| Ba10–Br36 | 3.228 | 1 | 0.145 | 1.58 | 1.65 |
| Ba7–Br24 | 3.231 | 1 | 0.145 | 1.58 | 1.65 |
| Ba3–Br12 | 3.232 | 1 | 0.147 | 1.58 | 1.65 |
| Ba8–Br33 | 3.235 | 1 | 0.142 | 1.59 | 1.65 |
| Ba2–Br15 | 3.237 | 1 | 0.146 | 1.59 | 1.65 |
| Ba10–Br33 | 3.239 | 1 | 0.146 | 1.59 | 1.65 |
| Ba6–Br34 | 3.243 | 1 | 0.141 | 1.59 | 1.65 |
| Ba5–Br5 | 3.244 | 1 | 0.143 | 1.59 | 1.65 |
| Ba9–Br19 | 3.244 | 1 | 0.141 | 1.59 | 1.65 |
| Ba5–Br14 | 3.251 | 1 | 0.139 | 1.59 | 1.66 |
| Ba2–Br9 | 3.260 | 1 | 0.140 | 1.60 | 1.66 |
| Ba5–Br3 | 3.263 | 1 | 0.138 | 1.60 | 1.66 |
| Ba10–Br19 | 3.272 | 1 | 0.135 | 1.60 | 1.67 |
| Ba7–Br25 | 3.274 | 1 | 0.129 | 1.60 | 1.67 |
| Ba10–Br21 | 3.277 | 1 | 0.137 | 1.61 | 1.67 |
| Ba4–Br3 | 3.279 | 1 | 0.132 | 1.61 | 1.67 |
| Ba5–Br10 | 3.280 | 1 | 0.136 | 1.61 | 1.67 |
| Ba3–Br15 | 3.283 | 1 | 0.131 | 1.61 | 1.67 |
| Ba1–Br5 | 3.284 | 1 | 0.129 | 1.61 | 1.67 |
| Ba4–Br10 | 3.284 | 1 | 0.132 | 1.61 | 1.67 |
| Ba2–Br12 | 3.287 | 1 | 0.130 | 1.61 | 1.68 |
| Ba6–Br24 | 3.287 | 1 | 0.134 | 1.61 | 1.68 |
| Ba9–Br32 | 3.290 | 1 | 0.125 | 1.61 | 1.68 |
| Ba10–Br35 | 3.295 | 1 | 0.130 | 1.61 | 1.68 |
| Ba6–Br4 | 3.300 | 1 | 0.126 | 1.62 | 1.68 |
| Ba2–Br8 | 3.302 | 1 | 0.126 | 1.62 | 1.68 |
| Ba6–Br11 | 3.312 | 1 | 0.124 | 1.62 | 1.69 |
| Ba4–Br5 | 3.314 | 1 | 0.121 | 1.62 | 1.69 |
| Ba8–Br30 | 3.314 | 1 | 0.120 | 1.62 | 1.69 |
| Ba2–Br17 | 3.319 | 1 | 0.122 | 1.63 | 1.69 |
| Ba5–Br18 | 3.322 | 1 | 0.121 | 1.63 | 1.69 |
| Ba3–Br13 | 3.323 | 1 | 0.121 | 1.63 | 1.69 |
| Ba5–Br1 | 3.326 | 1 | 0.120 | 1.63 | 1.70 |
| Ba8–Br35 | 3.343 | 1 | 0.114 | 1.64 | 1.70 |
| Ba3–Br9 | 3.357 | 1 | 0.113 | 1.64 | 1.71 |
| Ba5–Br7 | 3.362 | 1 | 0.113 | 1.65 | 1.71 |
| Ba3–Br8 | 3.365 | 1 | 0.111 | 1.65 | 1.72 |
| Ba1–Br31 | 3.367 | 1 | 0.113 | 1.65 | 1.72 |
| Ba1–Br6 | 3.368 | 1 | 0.114 | 1.65 | 1.72 |
| Ba8–Br31 | 3.368 | 1 | 0.117 | 1.65 | 1.72 |
| Ba8–Br26 | 3.374 | 1 | 0.111 | 1.65 | 1.72 |
| Ba6–Br13 | 3.375 | 1 | 0.109 | 1.65 | 1.72 |
| Ba8–Br22 | 3.383 | 1 | 0.108 | 1.66 | 1.73 |
| Ba2–Br13 | 3.391 | 1 | 0.105 | 1.66 | 1.73 |
| Ba5–Br8 | 3.393 | 1 | 0.104 | 1.66 | 1.73 |
| Ba7–Br11 | 3.397 | 1 | 0.104 | 1.66 | 1.73 |
| Ba8–Br29 | 3.408 | 1 | 0.100 | 1.67 | 1.74 |
| Ba2–Br18 | 3.409 | 1 | 0.102 | 1.67 | 1.74 |
| Ba9–Br26 | 3.415 | 1 | 0.104 | 1.67 | 1.74 |
| Ba3–Br1 | 3.424 | 1 | 0.097 | 1.68 | 1.75 |
| Ba7–Br9 | 3.424 | 1 | 0.097 | 1.68 | 1.75 |
| Ba3–Br11 | 3.428 | 1 | 0.098 | 1.68 | 1.75 |
| Ba2–Br4 | 3.438 | 1 | 0.093 | 1.68 | 1.75 |
| Ba10–Br26 | 3.443 | 1 | 0.096 | 1.69 | 1.76 |
| Ba1–Br2 | 3.455 | 1 | 0.095 | 1.69 | 1.76 |
| Ba4–Br18 | 3.460 | 1 | 0.091 | 1.70 | 1.76 |
| Ba4–Br17 | 3.542 | 1 | 0.076 | 1.74 | 1.81 |
| Ba9–Br30 | 3.557 | 1 | 0.073 | 1.74 | 1.81 |
| Ba10–Br23 | 3.568 | 1 | 0.075 | 1.75 | 1.82 |
| Ba4–Br2 | 3.603 | 1 | 0.068 | 1.77 | 1.84 |
| Ba9–Br28 | 3.717 | 1 | 0.054 | 1.82 | 1.90 |
| Ba7–Br23 | 3.736 | 1 | 0.052 | 1.83 | 1.91 |
| Ba6–Br28 | 3.766 | 1 | 0.050 | 1.81 | 1.96 |
| Ba6–Mg1 | 4.042 | 1 | 0.044 | 2.02 | 2.02 |
| Ba2–Mg3 | 4.051 | 1 | 0.043 | 1.98 | 2.07 |
| Ba3–Mg1 | 4.082 | 1 | 0.043 | 2.00 | 2.08 |
| Ba5–Mg3 | 4.083 | 1 | 0.042 | 2.00 | 2.08 |
| Ba10–Mg6 | 4.084 | 1 | 0.045 | 2.00 | 2.08 |
| Ba8–Mg5 | 4.108 | 1 | 0.040 | 2.01 | 2.10 |

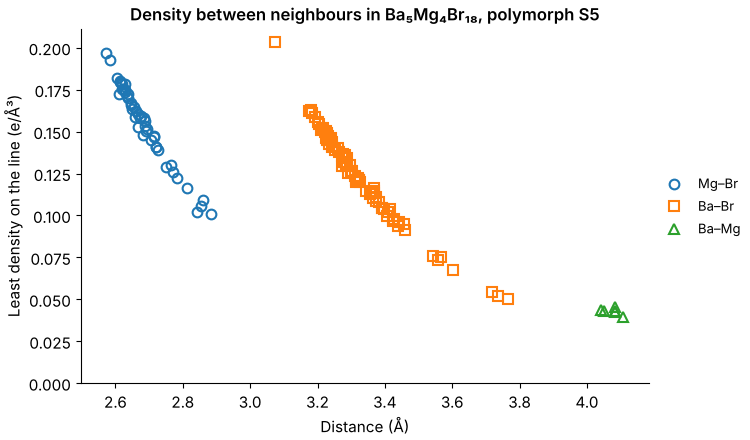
The least electron density on the straight line between each pair of neighbours, against their distance.

This is the density in e/Å³ along the densest contact of each pair of elements, against the share of the way from the first atom to the second.

| Share | Mg–Br, 2.57 Å | Ba–Br, 3.07 Å | Ba–Mg, 4.08 Å |
| --- | --- | --- | --- |
| 0.15 | 8.56 | 15.2 | 4.08 |
| 0.20 | 2.65 | 3.99 | 1.6 |
| 0.25 | 0.849 | 1.87 | 0.754 |
| 0.30 | 0.333 | 1.08 | 0.323 |
| 0.35 | 0.206 | 0.611 | 0.137 |
| 0.40 | 0.205 | 0.349 | 0.0688 |
| 0.45 | 0.255 | 0.229 | 0.0485 |
| 0.50 | 0.342 | 0.204 | 0.0457 |
| 0.55 | 0.471 | 0.247 | 0.0492 |
| 0.60 | 0.662 | 0.355 | 0.0546 |
| 0.65 | 0.931 | 0.545 | 0.0603 |
| 0.70 | 1.3 | 0.849 | 0.067 |
| 0.75 | 1.98 | 1.3 | 0.0863 |
| 0.80 | 4.49 | 2.26 | 0.211 |
| 0.85 | 18.3 | 7.65 | 1.08 |

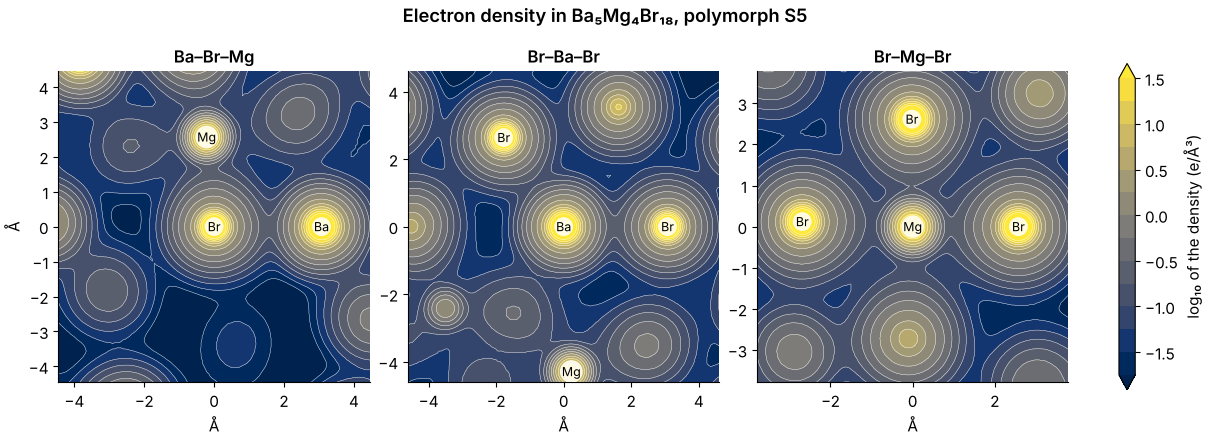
The density of all electrons in planes through Ba–Br–Mg, Br–Ba–Br and Br–Mg–Br, with contours a quarter of a decade apart. Atoms within 0.35 Å of a plane are labelled.

The electron localisation function, ELF, is near 1 where electrons pair, 0.5 in a uniform gas, and near 0 between closed shells. It was found from the smooth valence orbitals on a grid of 42×50×180 points, so it is only qualitative near a nucleus, and means nothing inside the cores. These are its values along the same lines.

| Share | Mg–Br | Ba–Br | Ba–Mg |
| --- | --- | --- | --- |
| 0.25 | 0.23 | 0.89 | 0.86 |
| 0.30 | 0.46 | 0.86 | 0.64 |
| 0.35 | 0.65 | 0.74 | 0.21 |
| 0.40 | 0.76 | 0.42 | 0.04 |
| 0.45 | 0.81 | 0.17 | 0.02 |
| 0.50 | 0.85 | 0.16 | 0.03 |
| 0.55 | 0.87 | 0.39 | 0.04 |
| 0.60 | 0.88 | 0.70 | 0.05 |
| 0.65 | 0.88 | 0.83 | 0.06 |
| 0.70 | 0.87 | 0.88 | 0.07 |
| 0.75 | 0.84 | 0.88 | 0.06 |

| Pair | Mean ELF where the density is least |
| --- | --- |
| Mg–Br | 0.62 |
| Ba–Br | 0.08 |
| Ba–Mg | 0.03 |

Only the outer shell of Mg counts in this ELF, which raises it beside that element even where a bond is ionic. A high value there doesn't show covalent bonding.

Its maxima above 0.6 that lie over 0.45 Å from every nucleus mark bonding pairs, lone pairs, or the closed outer shell of an anion or a cation. One this close to a heavy atom can lie inside its core. In a void with almost no density the function is unreliable. Those over 0.5 Å beyond the nearest atom's covalent radius aren't listed. This is the highest beside each site.

| Nearest site | ELF | Fractional position | Distance (Å) | Next nearest | Its distance (Å) |
| --- | --- | --- | --- | --- | --- |
| Ba1 | 0.92 | 0.048 0.860 0.017 | 0.82 | Br16 | 2.79 |
| Ba6 | 0.91 | 0.524 0.480 0.556 | 0.84 | Br28 | 2.93 |
| Ba9 | 0.91 | 0.429 0.560 0.733 | 0.85 | Br19 | 2.90 |
| Ba7 | 0.91 | 0.048 0.980 0.556 | 0.84 | Br23 | 2.92 |
| Ba4 | 0.91 | 0.571 0.560 0.167 | 0.84 | Br2 | 2.78 |
| Ba8 | 0.91 | 0.452 0.140 0.867 | 0.81 | Br33 | 2.95 |
| Ba10 | 0.91 | 0.810 0.080 0.756 | 0.84 | Br32 | 2.87 |
| Ba3 | 0.91 | 0.548 0.280 0.339 | 0.83 | Br1 | 2.61 |
| Br6 | 0.91 | 0.976 0.480 0.056 | 0.83 | Mg2 | 3.19 |
| Ba2 | 0.91 | 0.024 0.880 0.361 | 0.82 | Br12 | 2.73 |
| Ba5 | 0.91 | 0.929 0.980 0.200 | 0.84 | Br18 | 2.86 |
| Br22 | 0.91 | 0.429 0.280 0.006 | 0.89 | Mg5 | 3.06 |
| Br24 | 0.91 | 0.786 0.680 0.617 | 0.82 | Mg7 | 3.05 |
| Br21 | 0.90 | 0.667 0.860 0.667 | 0.86 | Mg8 | 2.94 |
| Br31 | 0.90 | 0.929 0.160 0.933 | 0.84 | Mg5 | 3.06 |
| Br2 | 0.90 | 0.333 0.580 0.094 | 0.85 | Mg2 | 3.24 |
| Br16 | 0.90 | 0.643 0.020 0.000 | 0.81 | Br22 | 3.02 |
| Br30 | 0.90 | 0.357 0.540 0.861 | 0.85 | Mg6 | 3.05 |
| Br23 | 0.90 | 0.143 0.980 0.628 | 0.84 | Ba7 | 3.11 |
| Br7 | 0.90 | 0.310 0.240 0.100 | 0.89 | Mg4 | 3.02 |
| Br28 | 0.90 | 0.405 0.520 0.622 | 0.88 | Ba6 | 3.01 |
| Br19 | 0.90 | 0.976 0.600 0.739 | 0.84 | Br32 | 2.81 |
| Br10 | 0.90 | 0.833 0.260 0.106 | 0.80 | Mg4 | 3.09 |
| Br34 | 0.90 | 0.071 0.380 0.517 | 0.83 | Mg7 | 3.07 |
| Br18 | 0.90 | 0.786 0.720 0.278 | 0.83 | Br17 | 3.13 |
| Br27 | 0.90 | 0.857 0.740 0.928 | 0.82 | Mg6 | 2.83 |
| Br20 | 0.90 | 0.500 0.900 0.550 | 0.84 | Br25 | 2.97 |
| Br12 | 0.90 | 0.571 0.860 0.344 | 0.85 | Mg1 | 3.11 |
| Br15 | 0.90 | 0.024 0.340 0.378 | 0.85 | Mg3 | 3.00 |
| Br14 | 0.90 | 0.548 0.940 0.211 | 0.85 | Mg4 | 2.99 |
| Br32 | 0.90 | 0.762 0.460 0.700 | 0.86 | Ba9 | 2.68 |
| Br36 | 0.90 | 0.405 0.140 0.772 | 0.85 | Mg8 | 3.09 |
| Br25 | 0.90 | 0.714 0.080 0.583 | 0.84 | Ba7 | 2.60 |
| Br11 | 0.90 | 0.810 0.180 0.450 | 0.84 | Br9 | 3.08 |
| Br13 | 0.90 | 0.262 0.560 0.444 | 0.83 | Br4 | 3.14 |
| Br8 | 0.90 | 0.333 0.100 0.283 | 0.82 | Br1 | 3.12 |
| Br3 | 0.90 | 0.095 0.480 0.178 | 0.86 | Mg3 | 3.06 |
| Br17 | 0.90 | 0.429 0.620 0.272 | 0.82 | Ba4 | 2.91 |
| Br4 | 0.90 | 0.905 0.680 0.439 | 0.81 | Ba2 | 2.74 |
| Br9 | 0.90 | 0.167 0.080 0.456 | 0.81 | Ba7 | 2.75 |
| Br1 | 0.90 | 0.690 0.220 0.289 | 0.83 | Ba3 | 2.65 |
| Br35 | 0.90 | 0.548 0.780 0.817 | 0.85 | Ba9 | 2.55 |
| Br33 | 0.90 | 0.048 0.980 0.861 | 0.80 | Mg6 | 2.90 |
| Br5 | 0.90 | 0.881 0.660 0.128 | 0.89 | Ba4 | 2.80 |
| Br29 | 0.90 | 0.405 0.780 0.928 | 0.82 | Ba8 | 2.93 |
| Br26 | 0.90 | 0.857 0.300 0.811 | 0.89 | Ba10 | 2.68 |

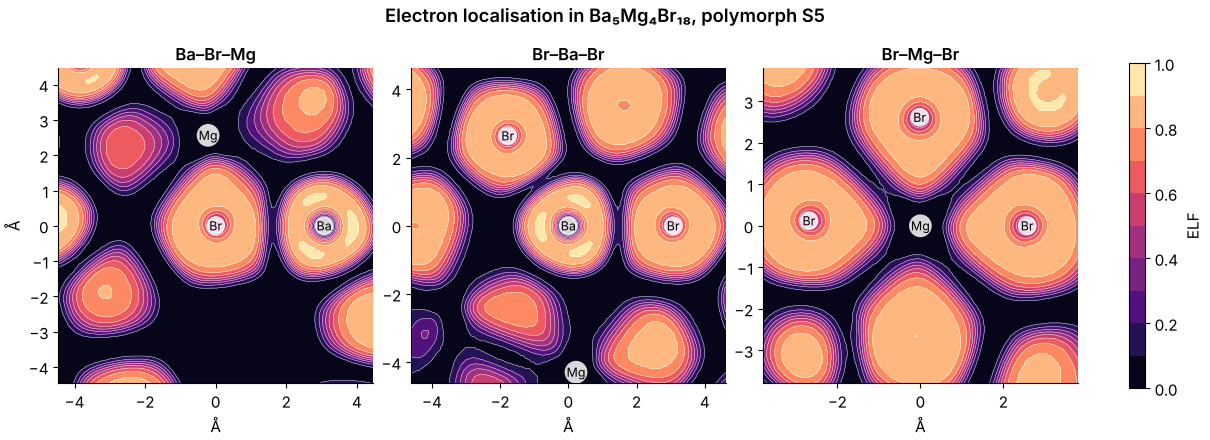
The electron localisation function of the valence electrons in planes through Ba–Br–Mg, Br–Ba–Br and Br–Mg–Br. Atoms within 0.35 Å of a plane are labelled, and values inside their cores mean nothing. Any specks or ragged edges where the density is low are numerical noise.

VASP averages an electron's electrostatic energy in the smooth density over a small sphere round each nucleus. Between atoms of one element, a lower energy tends to bind the core electrons more tightly. It isn't a core level, which also feels exchange and correlation, and the true shape of the atom's own shells inside its sphere. So calculated core levels can split by more or less. These are VASP's values in eV, with the atoms in order of atomic number.

```
 average (electrostatic) potential at core
       1 -42.9425       2 -43.3888       3 -42.8088       4 -42.8910       5 -43.1490
       6 -43.2063       7 -43.0967       8 -43.1255       9 -67.9036      10 -67.9493
      11 -67.7269      12 -67.9989      13 -67.9996      14 -67.9592      15 -67.5969
      16 -67.8146      17 -67.9610      18 -67.5084      19 -67.8595      20 -67.7784
      21 -67.8812      22 -67.7103      23 -67.7586      24 -68.1773      25 -67.8457
      26 -67.7286      27 -68.0172      28 -67.8940      29 -67.6781      30 -68.0561
      31 -68.0536      32 -67.6155      33 -68.2265      34 -68.0076      35 -68.1377
      36 -67.9810      37 -68.3483      38 -68.1384      39 -67.7650      40 -68.2642
      41 -67.5983      42 -67.8883      43 -68.1698      44 -68.0163      45 -90.6007
      46 -90.6267      47 -90.6190      48 -90.6773      49 -90.3913      50 -90.5774
      51 -90.6694      52 -91.2892      53 -90.8292      54 -90.5731
```

| Site | Energy at the core (eV) | Below the element's mean (eV) | Madelung potential of the Bader charges (V) | Of the nominal charges (V) |
| --- | --- | --- | --- | --- |
| Ba1 | -90.601 | -0.08 | -10.05 | -12.86 |
| Ba2 | -90.627 | -0.06 | -10.84 | -13.76 |
| Ba3 | -90.619 | -0.07 | -10.86 | -13.78 |
| Ba4 | -90.677 | -0.01 | -11.20 | -14.24 |
| Ba5 | -90.391 | -0.29 | -10.95 | -14.06 |
| Ba6 | -90.577 | -0.11 | -10.62 | -13.42 |
| Ba7 | -90.669 | -0.02 | -10.95 | -13.79 |
| Ba8 | -91.289 | +0.60 | -10.92 | -13.46 |
| Ba9 | -90.829 | +0.14 | -10.70 | -13.37 |
| Ba10 | -90.573 | -0.11 | -10.32 | -13.01 |
| Mg1 | -42.943 | -0.13 | -12.76 | -15.49 |
| Mg2 | -43.389 | +0.31 | -12.88 | -15.52 |
| Mg3 | -42.809 | -0.27 | -13.02 | -15.93 |
| Mg4 | -42.891 | -0.19 | -12.93 | -15.84 |
| Mg5 | -43.149 | +0.07 | -12.78 | -15.43 |
| Mg6 | -43.206 | +0.13 | -13.15 | -15.82 |
| Mg7 | -43.097 | +0.02 | -13.01 | -15.67 |
| Mg8 | -43.126 | +0.05 | -12.94 | -15.54 |
| Br1 | -67.904 | -0.01 | +6.67 | +8.20 |
| Br2 | -67.949 | +0.03 | +6.96 | +8.30 |
| Br3 | -67.727 | -0.19 | +6.16 | +7.51 |
| Br4 | -67.999 | +0.08 | +6.92 | +8.65 |
| Br5 | -68.000 | +0.08 | +6.94 | +8.57 |
| Br6 | -67.959 | +0.04 | +6.93 | +8.36 |
| Br7 | -67.597 | -0.32 | +5.94 | +7.39 |
| Br8 | -67.815 | -0.10 | +6.50 | +7.98 |
| Br9 | -67.961 | +0.04 | +6.83 | +8.50 |
| Br10 | -67.508 | -0.41 | +5.76 | +7.00 |
| Br11 | -67.859 | -0.06 | +6.59 | +8.18 |
| Br12 | -67.778 | -0.14 | +6.43 | +7.97 |
| Br13 | -67.881 | -0.04 | +6.69 | +8.28 |
| Br14 | -67.710 | -0.21 | +6.34 | +7.76 |
| Br15 | -67.759 | -0.16 | +6.42 | +7.94 |
| Br16 | -68.177 | +0.26 | +7.70 | +9.30 |
| Br17 | -67.846 | -0.07 | +6.56 | +8.08 |
| Br18 | -67.729 | -0.19 | +6.32 | +7.71 |
| Br19 | -68.017 | +0.10 | +6.81 | +8.59 |
| Br20 | -67.894 | -0.02 | +6.66 | +8.36 |
| Br21 | -67.678 | -0.24 | +6.03 | +7.65 |
| Br22 | -68.056 | +0.14 | +7.20 | +8.64 |
| Br23 | -68.054 | +0.14 | +7.35 | +8.92 |
| Br24 | -67.615 | -0.30 | +5.88 | +7.41 |
| Br25 | -68.227 | +0.31 | +7.68 | +9.45 |
| Br26 | -68.008 | +0.09 | +6.82 | +8.52 |
| Br27 | -68.138 | +0.22 | +8.37 | +9.89 |
| Br28 | -67.981 | +0.06 | +7.22 | +8.74 |
| Br29 | -68.348 | +0.43 | +7.97 | +9.75 |
| Br30 | -68.138 | +0.22 | +7.58 | +9.21 |
| Br31 | -67.765 | -0.15 | +6.44 | +7.99 |
| Br32 | -68.264 | +0.35 | +7.82 | +9.65 |
| Br33 | -67.598 | -0.32 | +6.29 | +7.91 |
| Br34 | -67.888 | -0.03 | +6.73 | +8.44 |
| Br35 | -68.170 | +0.25 | +7.08 | +8.92 |
| Br36 | -68.016 | +0.10 | +7.28 | +9.16 |

The Madelung potentials are Ewald sums over point charges at the other nuclei. A higher one binds electrons more tightly, but it leaves out the atom's own charge and the shapes of its neighbours, so it need not follow small shifts. Their energy, E = ½ Σ qV, is -5.01 eV per atom with the Bader charges and -7.64 with the nominal ones.

## Thermal expansion and heat capacity of polymorph S5

The phonons here are calculated in the learned interatomic potential that was used for the structure search.

A harmonic crystal doesn't expand. A real one does because its frequencies change with strain, so that straining it can lower the phonons' free energy at the cost of some elastic energy. Two routes are taken. The first expands to first order about the static structure, which gives every direction. The second finds the least of the free energy over several volumes, which also gives the bulk modulus against temperature, but it keeps the static shape of the cell at each volume. Neither includes the change of frequency that the phonons' own amplitudes bring.

### Polymorph S5

The structure (P1, 54 atoms) was taken from DFT and relaxed again in the learned potential, since phonons need a structure at rest in the forces that are used. Its volume went from 31.615 to 31.239 Å³ per atom, a change of −1.2%, and the furthest that an atom moved within the cell was 0.043 Å. The conventional cell is then a = 7.012, b = 8.083 and c = 29.850 Å, with α = 87.2°, β = 86.7° and γ = 89.6°.

The force constants come from moving each of the 54 atoms of the primitive cell by ±0.02 Å along three axes, in a supercell of 1296 atoms whose shortest repeat is 36.7 Å. On a mesh of 12×10×2 wave vectors, which avoids Γ, the frequencies reach 9.06 THz and average 3.41 THz. The lowest is 0.14 THz, so none is imaginary.

The mesh's modes are spread as follows, per atom of the crystal. Each mode is divided among the elements by their shares of its kinetic energy.

| Frequency (THz) | All | Mg | Br | Ba |
| --- | --- | --- | --- | --- |
| 0.00 to 0.30 | 0.0025 | 0.0001 | 0.0016 | 0.0008 |
| 0.30 to 0.60 | 0.0248 | 0.0010 | 0.0158 | 0.0080 |
| 0.60 to 0.91 | 0.0966 | 0.0029 | 0.0600 | 0.0337 |
| 0.91 to 1.21 | 0.1377 | 0.0033 | 0.0843 | 0.0501 |
| 1.21 to 1.51 | 0.1508 | 0.0042 | 0.0887 | 0.0578 |
| 1.51 to 1.81 | 0.1602 | 0.0054 | 0.0973 | 0.0575 |
| 1.81 to 2.11 | 0.1992 | 0.0072 | 0.1424 | 0.0496 |
| 2.11 to 2.42 | 0.2154 | 0.0072 | 0.1656 | 0.0427 |
| 2.42 to 2.72 | 0.2529 | 0.0060 | 0.2042 | 0.0427 |
| 2.72 to 3.02 | 0.2441 | 0.0059 | 0.2012 | 0.0370 |
| 3.02 to 3.32 | 0.2535 | 0.0057 | 0.2101 | 0.0378 |
| 3.32 to 3.62 | 0.2063 | 0.0042 | 0.1678 | 0.0343 |
| 3.62 to 3.93 | 0.1923 | 0.0037 | 0.1573 | 0.0313 |
| 3.93 to 4.23 | 0.1864 | 0.0033 | 0.1507 | 0.0324 |
| 4.23 to 4.53 | 0.1560 | 0.0032 | 0.1304 | 0.0224 |
| 4.53 to 4.83 | 0.0752 | 0.0021 | 0.0617 | 0.0114 |
| 4.83 to 5.13 | 0.0015 | 0.0000 | 0.0012 | 0.0003 |
| 5.13 to 5.44 | 0.0162 | 0.0116 | 0.0044 | 0.0002 |
| 5.44 to 5.74 | 0.0023 | 0.0016 | 0.0007 | 0.0001 |
| 5.74 to 6.04 | 0.0343 | 0.0266 | 0.0073 | 0.0004 |
| 6.04 to 6.34 | 0.0244 | 0.0199 | 0.0040 | 0.0004 |
| 6.34 to 6.64 | 0.0535 | 0.0458 | 0.0069 | 0.0009 |
| 6.64 to 6.94 | 0.0295 | 0.0248 | 0.0041 | 0.0006 |
| 6.94 to 7.25 | 0.0347 | 0.0295 | 0.0048 | 0.0004 |
| 7.25 to 7.55 | 0.0580 | 0.0504 | 0.0070 | 0.0007 |
| 7.55 to 7.85 | 0.0491 | 0.0428 | 0.0057 | 0.0007 |
| 7.85 to 8.15 | 0.0498 | 0.0441 | 0.0052 | 0.0005 |
| 8.15 to 8.45 | 0.0509 | 0.0449 | 0.0055 | 0.0006 |
| 8.45 to 8.76 | 0.0231 | 0.0203 | 0.0026 | 0.0003 |
| 8.76 to 9.06 | 0.0185 | 0.0168 | 0.0016 | 0.0001 |

#### Heat capacity and entropy

With x = hν/kT, a mode adds k·x²eˣ/(eˣ − 1)² to the heat capacity, k[x/(eˣ − 1) − ln(1 − e⁻ˣ)] to the entropy, and hν/2 + kT ln(1 − e⁻ˣ) to the free energy. These are averaged over the mesh, and given per atom. The mean square frequency is 15.36 THz², which corresponds to a Debye temperature of (h/k)·√(5⟨ν²⟩/3) = 243 K.

| T (K) | Free energy (meV) | Energy (meV) | Entropy (k) | Cv (k) | Cv (J/(g K)) |
| --- | --- | --- | --- | --- | --- |
| 0 | 21.15 | 21.15 | 0.0000 | 0.0000 | 0.0000 |
| 30 | 20.80 | 21.90 | 0.4265 | 0.8177 | 0.0826 |
| 40 | 20.31 | 22.78 | 0.7156 | 1.2015 | 0.1214 |
| 50 | 19.56 | 23.95 | 1.0192 | 1.5192 | 0.1535 |
| 75 | 16.57 | 27.86 | 1.7471 | 2.0562 | 0.2077 |
| 100 | 12.10 | 32.65 | 2.3846 | 2.3633 | 0.2388 |
| 125 | 6.36 | 37.96 | 2.9335 | 2.5486 | 0.2575 |
| 150 | −0.49 | 43.58 | 3.4094 | 2.6665 | 0.2694 |
| 200 | −16.94 | 55.39 | 4.1970 | 2.7993 | 0.2828 |
| 250 | −36.43 | 67.61 | 4.8297 | 2.8672 | 0.2897 |
| 300 | −58.41 | 80.06 | 5.3561 | 2.9060 | 0.2936 |
| 350 | −82.48 | 92.64 | 5.8061 | 2.9301 | 0.2960 |
| 400 | −108.36 | 105.30 | 6.1984 | 2.9461 | 0.2976 |
| 450 | −135.83 | 118.02 | 6.5461 | 2.9572 | 0.2988 |
| 500 | −164.72 | 130.78 | 6.8581 | 2.9652 | 0.2996 |
| 600 | −226.22 | 156.38 | 7.3998 | 2.9757 | 0.3006 |
| 700 | −292.01 | 182.05 | 7.8590 | 2.9821 | 0.3013 |
| 800 | −361.49 | 207.77 | 8.2575 | 2.9863 | 0.3017 |
| 900 | −434.20 | 233.51 | 8.6094 | 2.9891 | 0.3020 |
| 1000 | −509.77 | 259.28 | 8.9244 | 2.9912 | 0.3022 |

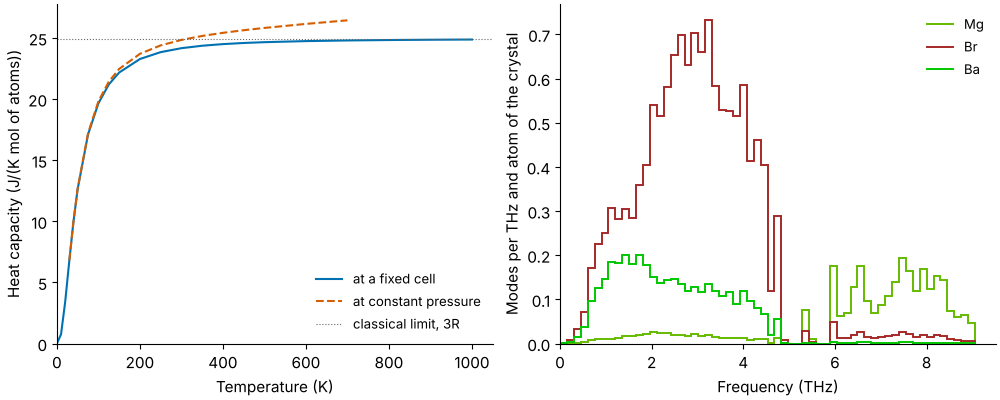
The lattice's heat capacity in S5 (left), and the density of the phonons from which it comes, divided among the elements by their shares of each mode's kinetic energy (right). The curve at constant pressure ends before the strain from warming passes 1.7% in the mean or 3% in one direction.

#### Stiffness

The cell was strained by ±0.6% in each of the six Voigt directions, with shears as engineering strains, and its atoms were relaxed each time. x, y and z are the Cartesian axes in which the conventional cell's unit vectors are a = (1.000, 0.000, 0.000), b = (0.006, 1.000, 0.000), c = (0.058, 0.048, 0.997). Stresses are in GPa, and positive in tension.

| Strain | xx | yy | zz | yz | xz | xy | Energy (meV/atom) | Largest shift (Å) |
| --- | --- | --- | --- | --- | --- | --- | --- | --- |
| +xx | 0.184 | 0.099 | 0.100 | 0.006 | −0.018 | −0.008 | 0.108 | 0.024 |
| −xx | −0.193 | −0.105 | −0.105 | −0.007 | 0.017 | 0.007 | 0.115 | 0.023 |
| +yy | 0.098 | 0.183 | 0.116 | −0.005 | −0.011 | −0.003 | 0.110 | 0.019 |
| −yy | −0.104 | −0.188 | −0.123 | 0.005 | 0.011 | 0.003 | 0.112 | 0.019 |
| +zz | 0.101 | 0.116 | 0.201 | −0.001 | −0.004 | 0.005 | 0.119 | 0.025 |
| −zz | −0.107 | −0.124 | −0.212 | 0.001 | 0.005 | −0.006 | 0.126 | 0.024 |
| +yz | 0.006 | −0.006 | −0.003 | 0.086 | 0.000 | −0.006 | 0.053 | 0.014 |
| −yz | −0.009 | 0.003 | −0.001 | −0.086 | −0.001 | 0.006 | 0.053 | 0.015 |
| +xz | −0.019 | −0.012 | −0.006 | 0.000 | 0.070 | −0.001 | 0.044 | 0.016 |
| −xz | 0.017 | 0.010 | 0.003 | 0.000 | −0.071 | 0.001 | 0.044 | 0.013 |
| +xy | −0.008 | −0.004 | 0.005 | −0.006 | −0.002 | 0.065 | 0.041 | 0.017 |
| −xy | 0.008 | 0.003 | −0.006 | 0.006 | 0.001 | −0.065 | 0.041 | 0.017 |

Each column of the stiffness is the difference between two such stresses over 0.012. So C₁₁ = (0.184 − (−0.193))/0.012 = 31.5 GPa. Making the matrix symmetric and giving it the relaxed structure's symmetry changes no entry by more than 0.2 GPa.

| C (GPa) | xx | yy | zz | yz | xz | xy |
| --- | --- | --- | --- | --- | --- | --- |
| xx | 31.5 | 17.0 | 17.2 | 1.1 | −3.0 | −1.3 |
| yy | 17.0 | 30.9 | 19.9 | −0.8 | −1.8 | −0.5 |
| zz | 17.2 | 19.9 | 34.5 | −0.1 | −0.7 | 0.9 |
| yz | 1.1 | −0.8 | −0.1 | 14.4 | 0.1 | −1.0 |
| xz | −3.0 | −1.8 | −0.7 | 0.1 | 11.8 | −0.2 |
| xy | −1.3 | −0.5 | 0.9 | −1.0 | −0.2 | 10.9 |

Its least eigenvalue is 9.8 GPa, so it resists every strain. Its inverse is the compliance S, and one over the sum of S's upper left nine entries is the static bulk modulus under even pressure, 22.3 GPa.

#### Grüneisen parameters

The force constants were calculated again in each of the twelve strained cells. A mode with eigenvector e and angular frequency ω then has γᵢ = −⟨e|∂D/∂εᵢ|e⟩/(2ω²) = −∂ln ω/∂εᵢ, where D is the dynamical matrix, and its volume parameter is the mean of γ along x, y and z. The optical modes at Γ are these. Modes within 0.005 THz share their mean. No separate long-range electric term is added to the phonons, so the splitting of longitudinal from transverse optical modes is missing at Γ and rough near it.

| Mode | THz | Mostly | γ xx | γ yy | γ zz | γ volume |
| --- | --- | --- | --- | --- | --- | --- |
| 4 | 0.50 | Br 60% | 2.08 | 1.05 | 2.34 | 1.83 |
| 5 | 0.54 | Br 66% | 1.63 | 2.00 | 4.30 | 2.64 |
| 6 | 0.58 | Br 64% | 1.28 | 1.75 | 3.24 | 2.09 |
| 7 | 0.63 | Br 65% | 1.51 | 1.42 | 1.43 | 1.45 |
| 8 | 0.84 | Br 59% | 1.90 | 2.57 | 4.02 | 2.83 |
| 9 | 0.89 | Br 69% | 1.73 | 1.85 | 3.08 | 2.22 |
| 10 | 0.93 | Br 66% | 1.30 | 1.46 | 2.41 | 1.73 |
| 11 | 0.97 | Br 67% | 1.13 | 1.55 | 3.06 | 1.91 |
| 12 | 1.05 | Br 61% | 0.87 | 1.42 | 2.23 | 1.50 |
| 13 | 1.12 | Br 68% | 1.14 | 1.40 | 2.14 | 1.56 |
| 14 | 1.18 | Br 59% | 1.63 | 1.21 | 1.90 | 1.58 |
| 15 | 1.26 | Br 71% | 2.06 | 1.85 | 1.56 | 1.82 |
| 16 | 1.29 | Br 61% | 0.61 | 2.48 | 2.93 | 2.01 |
| 17 | 1.35 | Br 59% | 1.51 | 1.97 | 2.93 | 2.14 |
| 18 | 1.39 | Br 51% | 1.17 | 2.12 | 1.43 | 1.57 |
| 19 | 1.42 | Br 58% | 1.17 | 1.29 | 1.93 | 1.46 |
| 20 | 1.47 | Br 66% | 1.04 | 1.75 | 1.78 | 1.52 |
| 21 | 1.54 | Br 52% | 0.76 | 1.59 | 0.92 | 1.09 |
| 22 | 1.59 | Br 56% | 0.45 | 1.95 | 0.98 | 1.13 |
| 23 | 1.61 | Br 59% | 0.75 | 1.61 | 1.00 | 1.12 |
| 24 | 1.63 | Br 51% | 1.25 | 0.87 | 2.15 | 1.42 |
| 25 | 1.68 | Br 58% | 1.20 | 1.90 | 1.74 | 1.62 |
| 26 | 1.71 | Br 56% | 1.29 | 1.15 | 1.85 | 1.43 |
| 27 | 1.72 | Br 63% | 0.98 | 1.62 | 1.91 | 1.50 |
| 28 | 1.73 | Br 71% | 1.22 | 1.78 | 1.92 | 1.64 |
| 29 | 1.73 | Br 50% | 1.22 | 1.78 | 1.92 | 1.64 |
| 30 | 1.78 | Br 53% | 1.03 | 1.82 | 1.83 | 1.56 |
| 31 | 1.83 | Br 66% | 1.12 | 2.13 | 2.23 | 1.83 |
| 32 | 1.84 | Br 57% | 0.77 | 1.86 | 1.55 | 1.39 |
| 33 | 1.87 | Br 64% | 0.71 | 1.33 | 2.08 | 1.37 |
| 34 | 1.90 | Br 71% | 1.61 | 1.22 | 1.96 | 1.60 |
| 35 | 1.92 | Br 62% | 0.79 | 1.86 | 2.19 | 1.61 |
| 36 | 1.96 | Br 66% | 0.81 | 2.21 | 1.81 | 1.61 |
| 37 | 1.99 | Br 72% | 0.99 | 1.38 | 1.67 | 1.35 |
| 38 | 2.05 | Br 65% | 1.01 | 1.42 | 1.07 | 1.17 |
| 39 | 2.06 | Br 63% | 0.89 | 1.70 | 1.35 | 1.31 |
| 40 | 2.07 | Br 86% | 0.68 | 1.12 | 2.82 | 1.54 |
| 41 | 2.10 | Br 68% | 1.31 | 0.94 | 1.95 | 1.40 |
| 42 | 2.12 | Br 69% | 0.79 | 1.67 | 1.25 | 1.24 |
| 43 | 2.13 | Br 78% | 1.16 | 1.71 | 1.41 | 1.43 |
| 44 | 2.17 | Br 75% | 1.31 | 1.31 | 1.14 | 1.26 |
| 45 | 2.20 | Br 67% | 1.09 | 1.35 | 1.50 | 1.31 |
| 46 | 2.25 | Br 83% | 1.14 | 1.95 | 1.67 | 1.59 |
| 47 | 2.26 | Br 71% | 1.37 | 1.58 | 1.31 | 1.42 |
| 48 | 2.28 | Br 77% | 1.19 | 1.42 | 1.06 | 1.22 |
| 49 | 2.31 | Br 81% | 1.18 | 1.31 | 1.75 | 1.41 |
| 50 | 2.32 | Br 76% | 0.86 | 1.46 | 1.43 | 1.25 |
| 51 | 2.36 | Br 74% | 1.30 | 1.56 | 1.06 | 1.30 |
| 52 | 2.38 | Br 80% | 1.09 | 1.25 | 1.06 | 1.13 |
| 53 | 2.38 | Br 77% | 1.19 | 1.58 | 2.44 | 1.74 |
| 54 | 2.41 | Br 76% | 1.43 | 1.82 | 1.87 | 1.71 |
| 55 | 2.44 | Br 81% | 1.13 | 1.29 | 1.63 | 1.35 |
| 56 | 2.46 | Br 79% | 1.21 | 1.23 | 1.82 | 1.42 |
| 57 | 2.48 | Br 79% | 1.14 | 1.64 | 1.34 | 1.38 |
| 58 | 2.51 | Br 85% | 1.38 | 1.35 | 1.39 | 1.37 |
| 59 | 2.54 | Br 81% | 1.10 | 1.31 | 1.47 | 1.29 |
| 60 | 2.57 | Br 83% | 1.32 | 1.79 | 1.40 | 1.51 |
| 61 | 2.58 | Br 78% | 1.35 | 1.54 | 1.79 | 1.56 |
| 62 | 2.58 | Br 79% | 1.35 | 1.54 | 1.79 | 1.56 |
| 63 | 2.59 | Br 85% | 1.49 | 1.55 | 1.78 | 1.60 |
| 64 | 2.62 | Br 75% | 1.46 | 1.57 | 1.99 | 1.67 |
| 65 | 2.64 | Br 81% | 1.21 | 1.33 | 1.42 | 1.32 |
| 66 | 2.69 | Br 88% | 1.10 | 1.59 | 1.27 | 1.32 |
| 67 | 2.71 | Br 88% | 1.31 | 1.45 | 1.60 | 1.46 |
| 68 | 2.72 | Br 80% | 1.29 | 0.98 | 1.45 | 1.24 |
| 69 | 2.73 | Br 88% | 1.26 | 1.22 | 1.13 | 1.20 |
| 70 | 2.75 | Br 86% | 1.17 | 1.49 | 1.68 | 1.45 |
| 71 | 2.77 | Br 75% | 1.13 | 1.12 | 1.40 | 1.22 |
| 72 | 2.81 | Br 80% | 1.24 | 1.08 | 1.54 | 1.28 |
| 73 | 2.81 | Br 86% | 1.24 | 1.08 | 1.54 | 1.28 |
| 74 | 2.84 | Br 79% | 1.17 | 0.91 | 1.26 | 1.11 |
| 75 | 2.89 | Br 82% | 1.07 | 1.26 | 1.55 | 1.29 |
| 76 | 2.89 | Br 85% | 1.07 | 1.26 | 1.55 | 1.29 |
| 77 | 2.90 | Br 83% | 1.30 | 1.08 | 1.18 | 1.18 |
| 78 | 2.94 | Br 83% | 1.38 | 1.14 | 1.06 | 1.20 |
| 79 | 2.95 | Br 79% | 1.29 | 1.34 | 1.18 | 1.27 |
| 80 | 2.98 | Br 85% | 1.03 | 0.83 | 1.46 | 1.10 |
| 81 | 2.99 | Br 87% | 1.13 | 1.34 | 1.03 | 1.16 |
| 82 | 3.02 | Br 83% | 1.50 | 1.39 | 1.33 | 1.41 |
| 83 | 3.04 | Br 91% | 1.38 | 1.73 | 1.34 | 1.48 |
| 84 | 3.06 | Br 79% | 1.25 | 1.12 | 1.34 | 1.23 |
| 85 | 3.07 | Br 81% | 1.46 | 1.01 | 1.23 | 1.24 |
| 86 | 3.09 | Br 83% | 1.37 | 1.17 | 1.26 | 1.27 |
| 87 | 3.11 | Br 85% | 1.29 | 1.28 | 1.24 | 1.27 |
| 88 | 3.15 | Br 86% | 1.34 | 0.92 | 1.06 | 1.11 |
| 89 | 3.16 | Br 89% | 1.30 | 0.99 | 1.22 | 1.17 |
| 90 | 3.18 | Br 90% | 1.30 | 1.15 | 1.05 | 1.17 |
| 91 | 3.24 | Br 81% | 0.94 | 1.09 | 1.17 | 1.07 |
| 92 | 3.24 | Br 83% | 1.18 | 1.20 | 1.09 | 1.16 |
| 93 | 3.28 | Br 82% | 1.14 | 1.39 | 1.49 | 1.34 |
| 94 | 3.30 | Br 87% | 1.25 | 1.30 | 1.23 | 1.26 |
| 95 | 3.33 | Br 84% | 1.21 | 1.12 | 1.00 | 1.11 |
| 96 | 3.37 | Br 82% | 1.12 | 0.98 | 1.25 | 1.12 |
| 97 | 3.40 | Br 83% | 1.19 | 1.25 | 1.18 | 1.21 |
| 98 | 3.42 | Br 80% | 1.14 | 1.07 | 0.86 | 1.02 |
| 99 | 3.49 | Br 85% | 1.12 | 1.40 | 0.99 | 1.17 |
| 100 | 3.52 | Br 81% | 1.25 | 1.38 | 0.92 | 1.18 |
| 101 | 3.55 | Br 76% | 1.23 | 1.49 | 1.01 | 1.24 |
| 102 | 3.57 | Br 88% | 0.99 | 1.32 | 1.10 | 1.13 |
| 103 | 3.58 | Br 82% | 0.99 | 1.32 | 1.10 | 1.13 |
| 104 | 3.61 | Br 81% | 1.01 | 1.33 | 1.24 | 1.19 |
| 105 | 3.62 | Br 73% | 1.16 | 1.41 | 1.07 | 1.21 |
| 106 | 3.65 | Br 81% | 1.21 | 1.46 | 1.26 | 1.31 |
| 107 | 3.69 | Br 74% | 1.17 | 1.51 | 1.19 | 1.29 |
| 108 | 3.72 | Br 73% | 1.17 | 1.32 | 0.85 | 1.11 |
| 109 | 3.73 | Br 80% | 0.72 | 0.99 | 0.98 | 0.90 |
| 110 | 3.78 | Br 86% | 1.36 | 1.16 | 1.02 | 1.18 |
| 111 | 3.82 | Br 82% | 1.37 | 0.98 | 1.14 | 1.16 |
| 112 | 3.83 | Br 75% | 1.37 | 1.29 | 1.07 | 1.24 |
| 113 | 3.86 | Br 85% | 1.00 | 1.08 | 1.05 | 1.04 |
| 114 | 3.87 | Br 86% | 0.67 | 1.25 | 1.11 | 1.01 |
| 115 | 3.90 | Br 90% | 0.72 | 0.87 | 0.97 | 0.85 |
| 116 | 3.93 | Br 81% | 1.11 | 1.36 | 1.13 | 1.20 |
| 117 | 3.95 | Br 85% | 0.89 | 0.99 | 0.85 | 0.91 |
| 118 | 3.97 | Br 81% | 1.00 | 1.28 | 1.08 | 1.12 |
| 119 | 3.99 | Br 80% | 0.66 | 1.34 | 0.92 | 0.97 |
| 120 | 4.02 | Br 87% | 0.98 | 0.94 | 0.81 | 0.91 |
| 121 | 4.04 | Br 84% | 1.04 | 1.14 | 0.89 | 1.02 |
| 122 | 4.08 | Br 80% | 1.19 | 1.13 | 1.36 | 1.22 |
| 123 | 4.11 | Br 76% | 0.98 | 0.96 | 1.03 | 0.99 |
| 124 | 4.15 | Br 78% | 0.97 | 1.30 | 1.15 | 1.14 |
| 125 | 4.18 | Br 78% | 0.96 | 0.95 | 1.08 | 1.00 |
| 126 | 4.23 | Br 79% | 1.10 | 0.99 | 1.10 | 1.06 |
| 127 | 4.23 | Br 84% | 1.10 | 0.99 | 1.10 | 1.06 |
| 128 | 4.26 | Br 77% | 1.05 | 1.20 | 1.35 | 1.20 |
| 129 | 4.32 | Br 87% | 1.06 | 0.97 | 1.00 | 1.01 |
| 130 | 4.35 | Br 85% | 1.03 | 1.03 | 1.07 | 1.04 |
| 131 | 4.36 | Br 86% | 1.01 | 0.90 | 0.98 | 0.96 |
| 132 | 4.40 | Br 90% | 0.97 | 0.87 | 0.99 | 0.95 |
| 133 | 4.44 | Br 85% | 1.05 | 0.99 | 1.21 | 1.08 |
| 134 | 4.51 | Br 84% | 0.85 | 1.02 | 1.10 | 0.99 |
| 135 | 4.58 | Br 89% | 1.17 | 1.10 | 1.24 | 1.17 |
| 136 | 4.74 | Br 80% | 0.83 | 0.52 | 0.98 | 0.77 |
| 137 | 4.79 | Br 77% | 0.91 | 0.71 | 1.11 | 0.91 |
| 138 | 4.82 | Br 80% | 0.99 | 0.85 | 1.35 | 1.06 |
| 139 | 5.48 | Mg 68% | 1.57 | 0.74 | 1.83 | 1.38 |
| 140 | 6.01 | Mg 78% | 2.71 | 0.84 | 0.41 | 1.32 |
| 141 | 6.08 | Mg 82% | 1.06 | 3.17 | 1.77 | 2.00 |
| 142 | 6.11 | Mg 79% | 1.20 | 1.63 | 1.44 | 1.42 |
| 143 | 6.28 | Mg 81% | 2.26 | 0.98 | 0.50 | 1.25 |
| 144 | 6.37 | Mg 89% | 0.97 | 2.50 | 1.03 | 1.50 |
| 145 | 6.49 | Mg 89% | 0.88 | 2.57 | 0.94 | 1.47 |
| 146 | 6.59 | Mg 83% | 0.71 | 1.55 | 0.97 | 1.08 |
| 147 | 6.81 | Mg 85% | 1.62 | 1.17 | 0.49 | 1.10 |
| 148 | 7.00 | Mg 86% | 0.62 | 1.04 | 1.16 | 0.94 |
| 149 | 7.21 | Mg 88% | 1.10 | 0.43 | 0.11 | 0.54 |
| 150 | 7.33 | Mg 87% | 1.13 | 0.67 | 0.85 | 0.88 |
| 151 | 7.40 | Mg 87% | 1.25 | 0.89 | 1.42 | 1.19 |
| 152 | 7.41 | Mg 88% | 1.26 | 0.60 | 1.20 | 1.02 |
| 153 | 7.53 | Mg 88% | 0.70 | 0.79 | 0.68 | 0.72 |
| 154 | 7.64 | Mg 87% | 0.47 | 1.03 | 0.98 | 0.83 |
| 155 | 7.68 | Mg 87% | 1.23 | 0.67 | 0.34 | 0.75 |
| 156 | 7.88 | Mg 91% | 0.48 | 0.81 | 0.58 | 0.62 |
| 157 | 8.03 | Mg 87% | 1.02 | 0.22 | 0.60 | 0.61 |
| 158 | 8.23 | Mg 88% | 1.41 | 0.14 | 0.20 | 0.58 |
| 159 | 8.33 | Mg 89% | 0.78 | 0.45 | 1.08 | 0.77 |
| 160 | 8.46 | Mg 87% | 0.96 | 0.38 | 0.97 | 0.77 |
| 161 | 8.67 | Mg 89% | 0.62 | 0.24 | 1.06 | 0.64 |
| 162 | 8.87 | Mg 90% | 0.44 | −0.13 | 0.91 | 0.41 |

Over the whole mesh, with the branches numbered by frequency at each wave vector:

| Branch | Range (THz) | Mean γ | Its standard deviation | Heat capacity at 300 K (k) | Mostly |
| --- | --- | --- | --- | --- | --- |
| 1 | 0.14 to 0.70 | 0.99 | 0.96 | 0.999 | Br 62% |
| 2 | 0.17 to 0.75 | 1.66 | 0.59 | 0.999 | Br 62% |
| 3 | 0.33 to 0.80 | 1.49 | 0.55 | 0.999 | Br 61% |
| 4 | 0.40 to 0.86 | 1.39 | 0.40 | 0.999 | Br 62% |
| 5 | 0.42 to 0.90 | 1.37 | 0.47 | 0.999 | Br 63% |
| 6 | 0.61 to 0.93 | 1.44 | 0.45 | 0.999 | Br 62% |
| 7 | 0.67 to 0.98 | 1.56 | 0.41 | 0.998 | Br 62% |
| 8 | 0.75 to 1.01 | 1.56 | 0.38 | 0.998 | Br 63% |
| 9 | 0.84 to 1.05 | 1.58 | 0.39 | 0.998 | Br 62% |
| 10 | 0.91 to 1.08 | 1.53 | 0.28 | 0.998 | Br 61% |
| 11 | 0.97 to 1.11 | 1.54 | 0.28 | 0.998 | Br 62% |
| 12 | 1.05 to 1.15 | 1.62 | 0.34 | 0.997 | Br 62% |
| 13 | 1.11 to 1.18 | 1.54 | 0.37 | 0.997 | Br 61% |
| 14 | 1.15 to 1.23 | 1.50 | 0.29 | 0.997 | Br 60% |
| 15 | 1.19 to 1.27 | 1.53 | 0.25 | 0.997 | Br 60% |
| 16 | 1.21 to 1.32 | 1.46 | 0.25 | 0.997 | Br 58% |
| 17 | 1.24 to 1.35 | 1.52 | 0.20 | 0.996 | Br 58% |
| 18 | 1.29 to 1.40 | 1.54 | 0.18 | 0.996 | Br 60% |
| 19 | 1.31 to 1.43 | 1.45 | 0.21 | 0.996 | Br 58% |
| 20 | 1.33 to 1.48 | 1.48 | 0.17 | 0.996 | Br 58% |
| 21 | 1.38 to 1.55 | 1.45 | 0.17 | 0.996 | Br 58% |
| 22 | 1.40 to 1.58 | 1.44 | 0.19 | 0.995 | Br 59% |
| 23 | 1.45 to 1.61 | 1.44 | 0.17 | 0.995 | Br 59% |
| 24 | 1.46 to 1.64 | 1.54 | 0.17 | 0.995 | Br 59% |
| 25 | 1.50 to 1.68 | 1.55 | 0.17 | 0.995 | Br 58% |
| 26 | 1.57 to 1.70 | 1.47 | 0.18 | 0.994 | Br 59% |
| 27 | 1.61 to 1.73 | 1.52 | 0.17 | 0.994 | Br 61% |
| 28 | 1.63 to 1.75 | 1.50 | 0.17 | 0.994 | Br 63% |
| 29 | 1.68 to 1.78 | 1.50 | 0.16 | 0.994 | Br 62% |
| 30 | 1.71 to 1.81 | 1.47 | 0.14 | 0.993 | Br 61% |
| 31 | 1.75 to 1.84 | 1.49 | 0.14 | 0.993 | Br 63% |
| 32 | 1.77 to 1.87 | 1.49 | 0.13 | 0.993 | Br 63% |
| 33 | 1.81 to 1.90 | 1.47 | 0.13 | 0.993 | Br 64% |
| 34 | 1.84 to 1.94 | 1.46 | 0.13 | 0.992 | Br 66% |
| 35 | 1.88 to 1.97 | 1.48 | 0.14 | 0.992 | Br 70% |
| 36 | 1.92 to 1.99 | 1.49 | 0.17 | 0.992 | Br 73% |
| 37 | 1.95 to 2.02 | 1.44 | 0.16 | 0.992 | Br 74% |
| 38 | 1.97 to 2.05 | 1.46 | 0.16 | 0.991 | Br 74% |
| 39 | 2.00 to 2.08 | 1.49 | 0.14 | 0.991 | Br 75% |
| 40 | 2.03 to 2.09 | 1.52 | 0.12 | 0.991 | Br 78% |
| 41 | 2.05 to 2.12 | 1.53 | 0.11 | 0.991 | Br 76% |
| 42 | 2.06 to 2.15 | 1.57 | 0.14 | 0.991 | Br 75% |
| 43 | 2.10 to 2.17 | 1.58 | 0.19 | 0.990 | Br 75% |
| 44 | 2.13 to 2.20 | 1.57 | 0.16 | 0.990 | Br 77% |
| 45 | 2.17 to 2.23 | 1.56 | 0.15 | 0.990 | Br 77% |
| 46 | 2.19 to 2.25 | 1.53 | 0.12 | 0.990 | Br 77% |
| 47 | 2.22 to 2.28 | 1.55 | 0.13 | 0.989 | Br 76% |
| 48 | 2.25 to 2.30 | 1.55 | 0.13 | 0.989 | Br 77% |
| 49 | 2.27 to 2.33 | 1.56 | 0.12 | 0.989 | Br 78% |
| 50 | 2.28 to 2.35 | 1.53 | 0.13 | 0.989 | Br 77% |
| 51 | 2.31 to 2.37 | 1.52 | 0.13 | 0.988 | Br 77% |
| 52 | 2.32 to 2.39 | 1.52 | 0.11 | 0.988 | Br 77% |
| 53 | 2.35 to 2.42 | 1.53 | 0.11 | 0.988 | Br 78% |
| 54 | 2.36 to 2.45 | 1.53 | 0.11 | 0.988 | Br 79% |
| 55 | 2.40 to 2.46 | 1.50 | 0.11 | 0.987 | Br 78% |
| 56 | 2.42 to 2.49 | 1.52 | 0.11 | 0.987 | Br 79% |
| 57 | 2.46 to 2.51 | 1.51 | 0.11 | 0.987 | Br 80% |
| 58 | 2.49 to 2.53 | 1.48 | 0.10 | 0.987 | Br 80% |
| 59 | 2.50 to 2.55 | 1.46 | 0.10 | 0.986 | Br 80% |
| 60 | 2.53 to 2.57 | 1.45 | 0.08 | 0.986 | Br 81% |
| 61 | 2.55 to 2.60 | 1.44 | 0.11 | 0.986 | Br 81% |
| 62 | 2.58 to 2.62 | 1.42 | 0.11 | 0.986 | Br 82% |
| 63 | 2.59 to 2.65 | 1.40 | 0.12 | 0.985 | Br 82% |
| 64 | 2.61 to 2.67 | 1.37 | 0.13 | 0.985 | Br 81% |
| 65 | 2.63 to 2.69 | 1.38 | 0.11 | 0.985 | Br 82% |
| 66 | 2.66 to 2.71 | 1.35 | 0.11 | 0.985 | Br 82% |
| 67 | 2.68 to 2.74 | 1.33 | 0.10 | 0.985 | Br 82% |
| 68 | 2.71 to 2.76 | 1.32 | 0.11 | 0.984 | Br 82% |
| 69 | 2.72 to 2.79 | 1.31 | 0.09 | 0.984 | Br 82% |
| 70 | 2.75 to 2.82 | 1.31 | 0.08 | 0.984 | Br 83% |
| 71 | 2.78 to 2.84 | 1.27 | 0.08 | 0.983 | Br 81% |
| 72 | 2.80 to 2.87 | 1.26 | 0.08 | 0.983 | Br 83% |
| 73 | 2.82 to 2.88 | 1.27 | 0.07 | 0.983 | Br 83% |
| 74 | 2.84 to 2.92 | 1.27 | 0.08 | 0.983 | Br 82% |
| 75 | 2.87 to 2.94 | 1.27 | 0.07 | 0.982 | Br 83% |
| 76 | 2.89 to 2.95 | 1.26 | 0.07 | 0.982 | Br 82% |
| 77 | 2.91 to 2.97 | 1.28 | 0.07 | 0.982 | Br 82% |
| 78 | 2.93 to 3.00 | 1.27 | 0.08 | 0.981 | Br 82% |
| 79 | 2.95 to 3.03 | 1.27 | 0.09 | 0.981 | Br 82% |
| 80 | 2.97 to 3.05 | 1.25 | 0.09 | 0.981 | Br 83% |
| 81 | 3.00 to 3.07 | 1.28 | 0.08 | 0.981 | Br 84% |
| 82 | 3.01 to 3.08 | 1.31 | 0.08 | 0.980 | Br 83% |
| 83 | 3.03 to 3.11 | 1.30 | 0.08 | 0.980 | Br 82% |
| 84 | 3.05 to 3.14 | 1.26 | 0.08 | 0.980 | Br 84% |
| 85 | 3.08 to 3.16 | 1.27 | 0.07 | 0.979 | Br 83% |
| 86 | 3.09 to 3.19 | 1.27 | 0.07 | 0.979 | Br 83% |
| 87 | 3.12 to 3.20 | 1.27 | 0.07 | 0.979 | Br 83% |
| 88 | 3.14 to 3.23 | 1.28 | 0.08 | 0.979 | Br 83% |
| 89 | 3.17 to 3.24 | 1.27 | 0.09 | 0.978 | Br 84% |
| 90 | 3.19 to 3.26 | 1.23 | 0.11 | 0.978 | Br 83% |
| 91 | 3.22 to 3.28 | 1.23 | 0.08 | 0.978 | Br 82% |
| 92 | 3.24 to 3.30 | 1.25 | 0.08 | 0.977 | Br 82% |
| 93 | 3.26 to 3.32 | 1.25 | 0.09 | 0.977 | Br 82% |
| 94 | 3.29 to 3.33 | 1.24 | 0.08 | 0.977 | Br 83% |
| 95 | 3.31 to 3.36 | 1.23 | 0.08 | 0.977 | Br 82% |
| 96 | 3.34 to 3.40 | 1.19 | 0.08 | 0.976 | Br 81% |
| 97 | 3.36 to 3.42 | 1.20 | 0.07 | 0.976 | Br 81% |
| 98 | 3.38 to 3.45 | 1.18 | 0.07 | 0.975 | Br 81% |
| 99 | 3.40 to 3.49 | 1.19 | 0.06 | 0.975 | Br 81% |
| 100 | 3.42 to 3.53 | 1.19 | 0.06 | 0.975 | Br 80% |
| 101 | 3.45 to 3.55 | 1.23 | 0.07 | 0.974 | Br 80% |
| 102 | 3.48 to 3.57 | 1.25 | 0.07 | 0.974 | Br 81% |
| 103 | 3.50 to 3.58 | 1.21 | 0.09 | 0.974 | Br 83% |
| 104 | 3.52 to 3.62 | 1.24 | 0.09 | 0.973 | Br 81% |
| 105 | 3.54 to 3.65 | 1.18 | 0.07 | 0.973 | Br 81% |
| 106 | 3.58 to 3.67 | 1.23 | 0.06 | 0.972 | Br 79% |
| 107 | 3.63 to 3.71 | 1.22 | 0.08 | 0.972 | Br 78% |
| 108 | 3.66 to 3.72 | 1.17 | 0.11 | 0.971 | Br 79% |
| 109 | 3.68 to 3.75 | 1.10 | 0.08 | 0.971 | Br 81% |
| 110 | 3.72 to 3.78 | 1.07 | 0.07 | 0.971 | Br 83% |
| 111 | 3.74 to 3.81 | 1.02 | 0.07 | 0.970 | Br 84% |
| 112 | 3.77 to 3.84 | 1.08 | 0.07 | 0.970 | Br 82% |
| 113 | 3.79 to 3.88 | 1.09 | 0.08 | 0.969 | Br 84% |
| 114 | 3.84 to 3.92 | 1.07 | 0.09 | 0.969 | Br 84% |
| 115 | 3.86 to 3.95 | 1.05 | 0.10 | 0.968 | Br 84% |
| 116 | 3.88 to 3.96 | 1.06 | 0.09 | 0.968 | Br 82% |
| 117 | 3.94 to 3.99 | 1.07 | 0.08 | 0.967 | Br 84% |
| 118 | 3.96 to 4.02 | 1.10 | 0.09 | 0.967 | Br 82% |
| 119 | 3.98 to 4.05 | 1.07 | 0.11 | 0.966 | Br 80% |
| 120 | 4.01 to 4.06 | 0.99 | 0.06 | 0.966 | Br 82% |
| 121 | 4.03 to 4.09 | 1.01 | 0.07 | 0.966 | Br 81% |
| 122 | 4.05 to 4.13 | 1.02 | 0.07 | 0.965 | Br 80% |
| 123 | 4.07 to 4.15 | 1.02 | 0.08 | 0.965 | Br 81% |
| 124 | 4.13 to 4.19 | 1.01 | 0.06 | 0.964 | Br 80% |
| 125 | 4.16 to 4.24 | 0.95 | 0.06 | 0.963 | Br 79% |
| 126 | 4.18 to 4.27 | 1.03 | 0.06 | 0.963 | Br 79% |
| 127 | 4.24 to 4.31 | 1.05 | 0.07 | 0.962 | Br 80% |
| 128 | 4.27 to 4.35 | 0.98 | 0.09 | 0.961 | Br 85% |
| 129 | 4.31 to 4.37 | 0.98 | 0.05 | 0.961 | Br 86% |
| 130 | 4.34 to 4.42 | 1.00 | 0.08 | 0.960 | Br 84% |
| 131 | 4.36 to 4.46 | 0.92 | 0.06 | 0.960 | Br 84% |
| 132 | 4.40 to 4.48 | 0.89 | 0.10 | 0.959 | Br 86% |
| 133 | 4.42 to 4.51 | 0.99 | 0.06 | 0.959 | Br 83% |
| 134 | 4.46 to 4.57 | 0.92 | 0.10 | 0.958 | Br 82% |
| 135 | 4.56 to 4.61 | 1.13 | 0.04 | 0.956 | Br 86% |
| 136 | 4.71 to 4.77 | 0.94 | 0.18 | 0.953 | Br 81% |
| 137 | 4.72 to 4.81 | 0.96 | 0.15 | 0.953 | Br 77% |
| 138 | 4.79 to 4.84 | 0.70 | 0.10 | 0.952 | Br 84% |
| 139 | 5.35 to 5.47 | 1.39 | 0.02 | 0.940 | Mg 71% |
| 140 | 5.91 to 6.01 | 1.36 | 0.03 | 0.928 | Mg 78% |
| 141 | 5.96 to 6.09 | 1.36 | 0.11 | 0.926 | Mg 78% |
| 142 | 6.11 to 6.29 | 1.88 | 0.18 | 0.922 | Mg 82% |
| 143 | 6.27 to 6.51 | 1.35 | 0.10 | 0.917 | Mg 85% |
| 144 | 6.39 to 6.58 | 1.31 | 0.07 | 0.915 | Mg 86% |
| 145 | 6.49 to 6.66 | 1.31 | 0.08 | 0.913 | Mg 86% |
| 146 | 6.60 to 6.80 | 1.23 | 0.08 | 0.910 | Mg 85% |
| 147 | 6.83 to 7.00 | 1.01 | 0.05 | 0.904 | Mg 84% |
| 148 | 7.00 to 7.17 | 0.98 | 0.06 | 0.899 | Mg 85% |
| 149 | 7.19 to 7.30 | 0.91 | 0.15 | 0.895 | Mg 86% |
| 150 | 7.29 to 7.43 | 0.78 | 0.18 | 0.892 | Mg 87% |
| 151 | 7.39 to 7.48 | 0.84 | 0.24 | 0.890 | Mg 87% |
| 152 | 7.40 to 7.61 | 0.83 | 0.12 | 0.888 | Mg 87% |
| 153 | 7.54 to 7.71 | 0.80 | 0.09 | 0.885 | Mg 87% |
| 154 | 7.62 to 7.87 | 0.88 | 0.12 | 0.881 | Mg 87% |
| 155 | 7.69 to 7.97 | 0.82 | 0.10 | 0.878 | Mg 88% |
| 156 | 7.88 to 8.08 | 0.68 | 0.08 | 0.875 | Mg 89% |
| 157 | 7.99 to 8.20 | 0.72 | 0.10 | 0.871 | Mg 88% |
| 158 | 8.14 to 8.32 | 0.64 | 0.07 | 0.868 | Mg 88% |
| 159 | 8.20 to 8.42 | 0.57 | 0.06 | 0.865 | Mg 88% |
| 160 | 8.34 to 8.59 | 0.58 | 0.04 | 0.862 | Mg 88% |
| 161 | 8.45 to 8.72 | 0.56 | 0.04 | 0.856 | Mg 88% |
| 162 | 8.81 to 9.06 | 0.47 | 0.06 | 0.847 | Mg 91% |

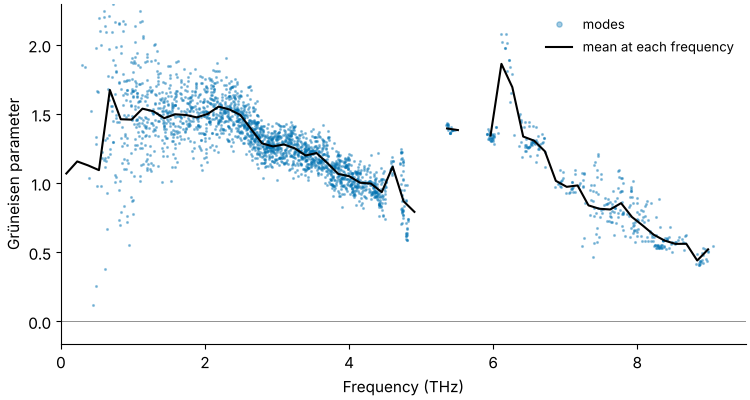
The volume Grüneisen parameters of 2,500 modes of S5 picked at random from the mesh, of which 13 lie outside the plot. A positive one softens as the crystal swells. Modes with a negative one hold 0.1% of the heat capacity at 300 K.

#### Expansion to first order

Warming at a fixed cell builds up a thermal pressure, positive in compression, whose slope with temperature is Σ c·γᵢ/V over the modes, where c is a mode's heat capacity. Letting the cell yield turns that into α = S·Σ c·γ/V. At 300 K, Cv = 2.9060 k per atom and V = 31.239 Å³ per atom, so Cv/V = 1.2843 MPa/K.

| Direction | γ, weighted by heat capacity | Thermal pressure's slope (MPa/K) | α (10⁻⁶/K) |
| --- | --- | --- | --- |
| xx | 1.116 | 1.433 | 16.10 |
| yy | 1.283 | 1.647 | 26.29 |
| zz | 1.409 | 1.810 | 29.26 |
| yz | 0.064 | 0.082 | 6.44 |
| xz | −0.025 | −0.032 | 7.26 |
| xy | 0.040 | 0.051 | 6.19 |

The first three add up to a volume coefficient of 71.7×10⁻⁶/K, and the shears are engineering strains. The tensor's principal values are 14.7, 24.3, 32.7×10⁻⁶/K. Zero-point motion alone swells the static cell by 0.55% in volume. The heat capacity at constant pressure adds T·V·α·C·α, which is 0.0814 k per atom at 300 K.

| T (K) | γ = αBV/Cv | α along a (10⁻⁶/K) | along b | along c | α volume | Volume over the static one (%) | Cp (J/(K mol of atoms)) |
| --- | --- | --- | --- | --- | --- | --- | --- |
| 30 | 1.394 | 1.22 | 7.82 | 13.98 | 22.62 | 0.573 | 6.806 |
| 40 | 1.364 | 3.52 | 11.68 | 17.81 | 32.51 | 0.600 | 10.010 |
| 50 | 1.341 | 5.59 | 14.79 | 20.56 | 40.40 | 0.637 | 12.669 |
| 75 | 1.303 | 9.38 | 19.78 | 24.61 | 53.14 | 0.756 | 17.192 |
| 100 | 1.282 | 11.70 | 22.38 | 26.66 | 60.08 | 0.898 | 19.811 |
| 125 | 1.269 | 13.16 | 23.84 | 27.83 | 64.13 | 1.054 | 21.419 |
| 150 | 1.260 | 14.12 | 24.70 | 28.54 | 66.66 | 1.217 | 22.465 |
| 200 | 1.251 | 15.21 | 25.63 | 29.33 | 69.45 | 1.558 | 23.700 |
| 250 | 1.246 | 15.78 | 26.08 | 29.73 | 70.86 | 1.910 | 24.391 |
| 300 | 1.243 | 16.10 | 26.33 | 29.96 | 71.65 | 2.266 | 24.839 |
| 350 | 1.241 | 16.31 | 26.49 | 30.10 | 72.15 | 2.626 | 25.163 |
| 400 | 1.240 | 16.44 | 26.59 | 30.19 | 72.47 | 2.987 | 25.418 |
| 450 | 1.239 | 16.54 | 26.66 | 30.25 | 72.70 | 3.350 | 25.632 |
| 500 | 1.239 | 16.60 | 26.71 | 30.30 | 72.86 | 3.714 | 25.819 |
| 600 | 1.238 | 16.69 | 26.77 | 30.36 | 73.08 | 4.444 | 26.147 |
| 700 | 1.238 | 16.75 | 26.81 | 30.39 | 73.21 | 5.175 | 26.441 |

Under 30 K the mesh is too coarse for the few modes that count. By 800 K the strain from warming has passed 1.7% in the mean or 3% in one direction, and a theory of first order gives no value.

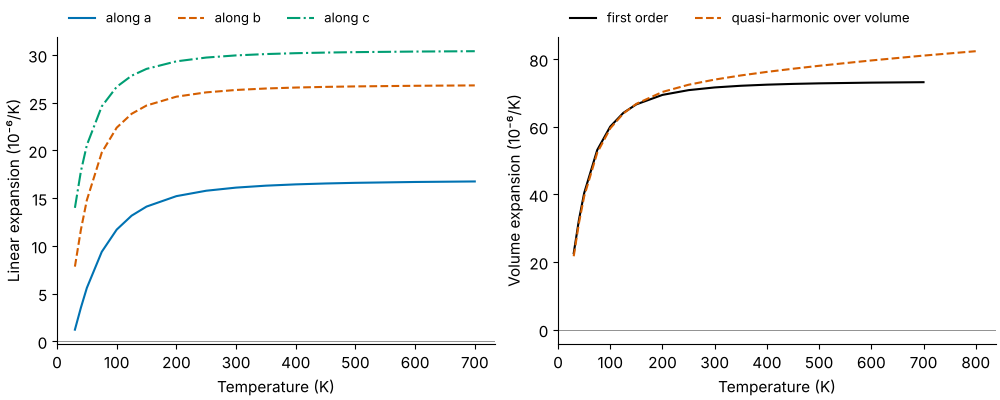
The coefficients of thermal expansion of S5, along the conventional cell's axes to first order (left) and of its volume (right). The first-order curves end before the strain from warming passes 1.7% in the mean or 3% in one direction. The quasi-harmonic curve ends where its least free energy leaves the volumes in the fit, or at 1,000 K.

#### The quasi-harmonic approximation over volume

At each of these volumes the cell's shape and the atoms were relaxed in the static potential, and the phonons were calculated again. Energies are in meV per atom, the static one being measured from the static minimum.

| Change (%) | Volume (Å³/atom) | Static energy | Static pressure (GPa) | Lowest mode (THz) | Mean (THz) | Phonons' free energy at 0 K | 300 K | 600 K | 900 K | In the fit |
| --- | --- | --- | --- | --- | --- | --- | --- | --- | --- | --- |
| −3.5 | 30.146 | 2.91 | 0.885 | 0.14 | 3.550 | 22.03 | −54.94 | −219.43 | −424.05 | yes |
| −2.0 | 30.614 | 0.92 | 0.481 | 0.13 | 3.487 | 21.63 | −56.48 | −222.45 | −428.56 | yes |
| −1.0 | 30.927 | 0.22 | 0.232 | 0.14 | 3.448 | 21.39 | −57.40 | −224.25 | −431.25 | yes |
| 0.0 | 31.239 | 0.00 | 0.000 | 0.14 | 3.409 | 21.15 | −58.41 | −226.22 | −434.20 | yes |
| 1.0 | 31.551 | 0.21 | −0.214 | 0.14 | 3.373 | 20.92 | −59.31 | −227.99 | −436.84 | yes |
| 2.0 | 31.864 | 0.82 | −0.412 | 0.13 | 3.335 | 20.69 | −60.33 | −229.99 | −439.84 | yes |
| 3.5 | 32.332 | 2.43 | −0.681 | 0.13 | 3.286 | 20.38 | −61.61 | −232.51 | −443.60 | yes |
| 5.0 | 32.801 | 4.78 | −0.917 | 0.13 | 3.238 | 20.09 | −62.93 | −235.10 | −447.47 | yes |
| 7.0 | 33.426 | 8.88 | −1.174 | 0.13 | 3.182 | 19.74 | −64.59 | −238.36 | −452.35 | yes |
| 9.5 | 34.207 | 14.93 | −1.299 | 0.11 | 3.149 | 19.53 | −65.94 | −241.04 | −456.37 | no |

Modes that are imaginary or under 0.1 THz are left out of the sums, and take their entropy with them. So the fit uses the longest run of volumes round the static one in which a real lowest mode keeps a third of its frequency, the share that is left out changes by under 0.05%, the cell relaxed, and the results lie on smooth curves.

The static energy is fitted by a third-order Birch–Murnaghan curve, which gives the calculated pressures within 0.02 GPa, and the phonons' free energy by a parabola, which misses it at 300 K by at most 0.057 meV per atom. Their sum F is least at the equilibrium volume. There B = V·∂²F/∂V², α = (∂s/∂V)/B with s the entropy, and Cp = Cv + T·V·B·α².

| T (K) | Volume (Å³/atom) | B (GPa) | α volume (10⁻⁶/K) | The same to first order | Cp (J/(K mol of atoms)) |
| --- | --- | --- | --- | --- | --- |
| 0 | 31.4068 | 21.9 | 0.0 | 0.0 | 0.000 |
| 50 | 31.4339 | 21.7 | 39.4 | 40.4 | 12.753 |
| 75 | 31.4700 | 21.6 | 52.3 | 53.1 | 17.264 |
| 100 | 31.5143 | 21.4 | 59.6 | 60.1 | 19.869 |
| 125 | 31.5635 | 21.2 | 63.9 | 64.1 | 21.463 |
| 150 | 31.6151 | 21.1 | 66.8 | 66.7 | 22.498 |
| 200 | 31.7242 | 20.7 | 70.3 | 69.4 | 23.713 |
| 250 | 31.8373 | 20.3 | 72.5 | 70.9 | 24.390 |
| 300 | 31.9538 | 20.0 | 74.0 | 71.7 | 24.826 |
| 350 | 32.0735 | 19.6 | 75.2 | 72.1 | 25.141 |
| 400 | 32.1957 | 19.3 | 76.3 | 72.5 | 25.390 |
| 450 | 32.3187 | 18.9 | 77.2 | 72.7 | 25.598 |
| 500 | 32.4450 | 18.6 | 78.1 | 72.9 | 25.781 |
| 600 | 32.7016 | 17.9 | 79.6 | 73.1 | 26.103 |
| 700 | 32.9657 | 17.3 | 81.1 | 73.2 | 26.391 |
| 800 | 33.2363 | 16.7 | 82.4 | none | 26.659 |

By 900 K the least free energy has left the volumes in the fit, and no value is given.

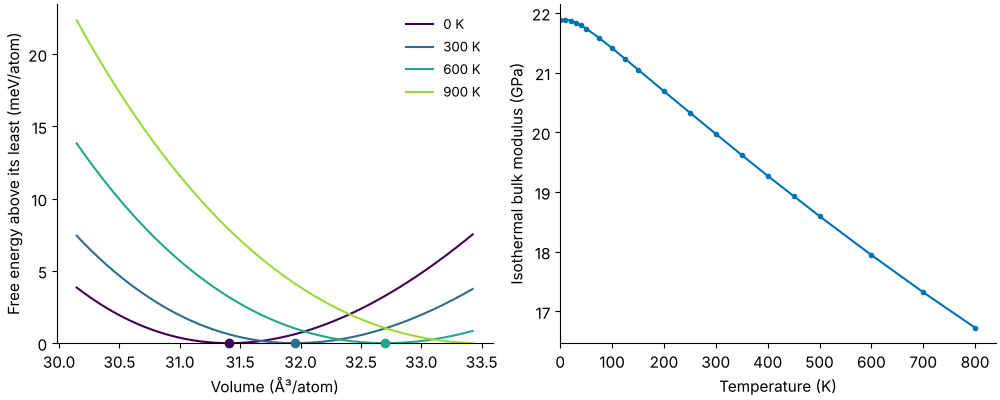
The fitted quasi-harmonic free energy of S5 against volume, each curve measured from its own lowest value, with a dot on each minimum that lies inside the range (left). The bulk modulus is the curvature at the minimum (right).

#### Error bars

The first-order calculation was repeated with a supercell of 648 atoms, a mesh of 8×8×2 and strains of ±1.0%. Its lowest mode is 0.14 THz. At 300 K the two runs give the following.

| Run | α along a (10⁻⁶/K) | along b | along c | α volume | γ = αBV/Cv | Static B (GPa) | Cp (J/(K mol of atoms)) | Entropy (J/(K mol of atoms)) |
| --- | --- | --- | --- | --- | --- | --- | --- | --- |
| Main | 16.10 | 26.33 | 29.96 | 71.65 | 1.24 | 22.28 | 24.84 | 44.53 |
| Repeated | 21.18 | 22.15 | 30.02 | 72.79 | 1.26 | 22.30 | 24.85 | 44.54 |

The fit over volume was repeated without an outer volume.

| Fit | B (GPa) | α volume (10⁻⁶/K) |
| --- | --- | --- |
| All volumes | 19.98 | 73.98 |
| Without the smallest | 20.01 | 73.86 |
| Without the largest | 20.04 | 73.89 |

| Value | Source | Arithmetic | Change |
| --- | --- | --- | --- |
| Volume expansion, first order (10⁻⁶/K) | supercell, mesh and strain | 72.79 − 71.65 | 1.14 |
| Volume expansion, first order (10⁻⁶/K) | the two theories | 73.98 − 71.65 | 2.33 |
| Volume expansion, quasi-harmonic over volume (10⁻⁶/K) | the two theories | 71.65 − 73.98 | −2.33 |
| Volume expansion, quasi-harmonic over volume (10⁻⁶/K) | the fit's range | 73.86 − 73.98 | −0.12 |
| Grüneisen parameter, αBV/Cv | supercell, mesh and strain | 1.26 − 1.24 | 0.02 |
| Grüneisen parameter, αBV/Cv | the two theories | 2.33 × 0.0173, which is BV/Cv in 10⁶ K | 0.04 |
| Cp (J/(K mol of atoms)) | supercell, mesh and strain | 24.85 − 24.84 | 0.01 |
| Cp (J/(K mol of atoms)) | the expansion's bar | 2 × 2.59/71.65 × 0.68, which is Cp − Cv | 0.05 |
| Vibrational entropy (J/(K mol of atoms)) | supercell, mesh and strain | 44.54 − 44.53 | 0.01 |
| Static bulk modulus (GPa) | supercell, mesh and strain | 22.30 − 22.28 | 0.02 |
| Bulk modulus, quasi-harmonic over volume (GPa) | the fit's range | 20.04 − 19.98 | 0.06 |

A value's bar is the root of the sum of the squares of its changes, and at least one in the last place that is printed.

### The polymorph's values

| At 300 K | Value | Error bar | The bar covers |
| --- | --- | --- | --- |
| Volume expansion, first order (10⁻⁶/K) | 71.7 | ±2.6 | supercell, mesh and strain; the two theories |
| Volume expansion, quasi-harmonic over volume (10⁻⁶/K) | 74.0 | ±2.3 | the two theories; the fit's range |
| Grüneisen parameter, αBV/Cv | 1.24 | ±0.04 | supercell, mesh and strain; the two theories |
| Cp (J/(K mol of atoms)) | 24.84 | ±0.05 | supercell, mesh and strain; the expansion's bar |
| Vibrational entropy (J/(K mol of atoms)) | 44.53 | ±0.01 | supercell, mesh and strain |
| Static bulk modulus (GPa) | 22.3 | ±0.1 | supercell, mesh and strain |
| Bulk modulus, quasi-harmonic over volume (GPa) | 20.0 | ±0.1 | the fit's range |
| Cp (J/(g K)) | 0.302 | ±0.001 | supercell, mesh and strain; the expansion's bar |
| Debye temperature of the hot limit, from the mean square frequency (K) | 243 | not calculated | nothing |

The linear expansion of S5 at 300 K, to first order and in 10⁻⁶/K, is:

| Run | Along a | Along b | Along c | Least principal value | Middle | Greatest |
| --- | --- | --- | --- | --- | --- | --- |
| Main | 16.1 | 26.3 | 30.0 | 14.7 | 24.3 | 32.7 |
| Repeated with other settings | 21.2 | 22.2 | 30.0 | 18.7 | 22.7 | 31.4 |

As a test, six supercells were drawn from the harmonic phonons' own distribution of displacements, with zero-point motion. This is the rms force that the harmonic constants miss in them, as a share of the whole, at the first of 100, 300 and 600 K where it passes 40%. The test's supercell is smaller than the phonons', and has harmonic constants of its own. A large share need not shift an element's mean frequency much.

| T (K) | All atoms of S5 | Mg | Br | Ba |
| --- | --- | --- | --- | --- |
| 600 | 48% | 51% | 46% | 49% |

No bar covers anharmonicity beyond the quasi-harmonic level or the functional's error. In S5 48% of the rms force at 600 K isn't harmonic, so its values at that temperature and above are rough. No separate long-range electric term is added to the phonons, so the splitting of longitudinal from transverse optical modes is missing at Γ and rough near it. Values above room temperature assume that the phase survives.

## Thermal conductivity of the lattice of polymorph S5

The phonons here are calculated in the learned interatomic potential that was used for the structure search.

Phonons carry heat in two ways. Each mode travels as a particle until it is scattered, which gives κ = Σ c·v·v·τ/V from its heat capacity c, group velocity v and lifetime τ. Where branches lie closer together than their widths, heat also passes between them like a wave. That second part, the coherence, comes from the terms of the Green–Kubo formula that join two different branches at one wave vector, each weighted by a Lorentzian of their difference in frequency with the sum of their widths. It is negligible in simple crystals, but its share grows with temperature, and it can dominate in large or soft cells. Both need the modes' widths, and so the cubic part of the energy.

### Polymorph S5

The structure (54 atoms in the primitive cell) is at rest in the potential, and its harmonic constants come from a supercell of 1296 atoms.

#### How anharmonic it is

Six supercells were drawn at each temperature from the harmonic phonons' own distribution of displacements, with zero-point motion and without modes under 0.3 THz. The measure is the rms of the force that the harmonic constants miss, over the rms of the whole force. The test's supercell is smaller than the phonons', and has harmonic constants of its own. Perturbation theory is taken here to be rough where that passes 0.4.

| T (K) | All atoms | Mg | Br | Ba |
| --- | --- | --- | --- | --- |
| 100 | 0.212 | 0.224 | 0.211 | 0.194 |
| 300 | 0.321 | 0.359 | 0.312 | 0.300 |
| 600 | 0.476 | 0.512 | 0.457 | 0.494 |

#### Third-order force constants

Each atom of the primitive cell was moved by ±0.03 Å along each axis, together with each atom within 6.85 Å of it, in a supercell of 216 atoms. That took 84,456 supercells. From the force F on a third atom, Φ = −[F(+,+) − F(+,−) − F(−,+) + F(−,−)]/(4h²), where h is the step. The constants were kept for the 50,358 ordered sets of three atoms, the first in the primitive cell, that all lie within that range of one another. They should not depend on the order of the three, and averaging over the orders changed them by 2.43%. They should also sum to zero over any one atom, since moving the whole crystal costs nothing. The cut-off breaks that rule slightly, and restoring it changed them by 1.31%.

#### Widths

A mode decays into two others, or merges with one, at a rate given by the golden rule, and its width is that rate over 2π. The sum runs over a mesh of 126 wave vectors, of which 64 are distinct, with tetrahedra for the conservation of energy. Natural isotopes add a width that doesn't depend on temperature. Widths here are full widths in THz, and a lifetime is τ = 1/(2π × width). These are the optical modes at Γ. The rule fails for a mode that is wider than its frequency, and overstates the isotopes' width in a flat branch. No separate long-range electric term is added to the phonons, so the splitting of longitudinal from transverse optical modes is missing at Γ and rough near it.

| Mode | THz | Width at 100 K | 300 K | 600 K | From isotopes | Lifetime at 300 K (ps) |
| --- | --- | --- | --- | --- | --- | --- |
| 4 | 0.50 | 0.0072 | 0.0230 | 0.0464 | 0.0000 | 6.91 |
| 5 | 0.54 | 0.0064 | 0.0206 | 0.0416 | 0.0000 | 7.71 |
| 6 | 0.58 | 0.0054 | 0.0176 | 0.0355 | 0.0000 | 9.04 |
| 7 | 0.63 | 0.0056 | 0.0184 | 0.0372 | 0.0000 | 8.63 |
| 8 | 0.84 | 0.0105 | 0.0341 | 0.0687 | 0.0000 | 4.67 |
| 9 | 0.89 | 0.0185 | 0.0599 | 0.1208 | 0.0000 | 2.66 |
| 10 | 0.93 | 0.0143 | 0.0463 | 0.0933 | 0.0000 | 3.44 |
| 11 | 0.97 | 0.0123 | 0.0398 | 0.0802 | 0.0000 | 4.00 |
| 12 | 1.05 | 0.0151 | 0.0490 | 0.0988 | 0.0001 | 3.24 |
| 13 | 1.12 | 0.0143 | 0.0468 | 0.0944 | 0.0001 | 3.39 |
| 14 | 1.18 | 0.0167 | 0.0543 | 0.1095 | 0.0001 | 2.93 |
| 15 | 1.26 | 0.0256 | 0.0844 | 0.1706 | 0.0002 | 1.88 |
| 16 | 1.29 | 0.0603 | 0.1872 | 0.3758 | 0.0001 | 0.850 |
| 17 | 1.35 | 0.0360 | 0.1142 | 0.2298 | 0.0001 | 1.39 |
| 18 | 1.39 | 0.0314 | 0.0994 | 0.1999 | 0.0002 | 1.60 |
| 19 | 1.42 | 0.0356 | 0.1117 | 0.2245 | 0.0001 | 1.42 |
| 20 | 1.47 | 0.0265 | 0.0845 | 0.1701 | 0.0001 | 1.88 |
| 21 | 1.54 | 0.0241 | 0.0786 | 0.1588 | 0.0001 | 2.02 |
| 22 | 1.59 | 0.0266 | 0.0837 | 0.1684 | 0.0001 | 1.90 |
| 23 | 1.61 | 0.0231 | 0.0739 | 0.1487 | 0.0001 | 2.15 |
| 24 | 1.63 | 0.0304 | 0.0962 | 0.1934 | 0.0002 | 1.65 |
| 25 | 1.68 | 0.0321 | 0.1028 | 0.2070 | 0.0002 | 1.55 |
| 26 | 1.71 | 0.0251 | 0.0809 | 0.1631 | 0.0003 | 1.96 |
| 27 | 1.72 | 0.0281 | 0.0910 | 0.1835 | 0.0002 | 1.75 |
| 28 | 1.73 | 0.0292 | 0.1003 | 0.2039 | 0.0007 | 1.58 |
| 29 | 1.73 | 0.0260 | 0.0925 | 0.1887 | 0.0002 | 1.72 |
| 30 | 1.78 | 0.0268 | 0.0875 | 0.1765 | 0.0002 | 1.82 |
| 31 | 1.83 | 0.0334 | 0.1083 | 0.2185 | 0.0002 | 1.47 |
| 32 | 1.84 | 0.0238 | 0.0771 | 0.1554 | 0.0002 | 2.06 |
| 33 | 1.87 | 0.0320 | 0.1042 | 0.2103 | 0.0002 | 1.52 |
| 34 | 1.90 | 0.0289 | 0.0938 | 0.1893 | 0.0003 | 1.69 |
| 35 | 1.92 | 0.0376 | 0.1222 | 0.2466 | 0.0002 | 1.30 |
| 36 | 1.96 | 0.0341 | 0.1093 | 0.2203 | 0.0004 | 1.45 |
| 37 | 1.99 | 0.0309 | 0.1014 | 0.2049 | 0.0005 | 1.56 |
| 38 | 2.05 | 0.0349 | 0.1147 | 0.2318 | 0.0004 | 1.38 |
| 39 | 2.06 | 0.0338 | 0.1085 | 0.2185 | 0.0004 | 1.46 |
| 40 | 2.07 | 0.0434 | 0.1357 | 0.2727 | 0.0013 | 1.16 |
| 41 | 2.10 | 0.0447 | 0.1409 | 0.2833 | 0.0005 | 1.13 |
| 42 | 2.12 | 0.0370 | 0.1198 | 0.2416 | 0.0005 | 1.32 |
| 43 | 2.13 | 0.0375 | 0.1218 | 0.2457 | 0.0005 | 1.30 |
| 44 | 2.17 | 0.0308 | 0.0983 | 0.1979 | 0.0004 | 1.61 |
| 45 | 2.20 | 0.0361 | 0.1142 | 0.2298 | 0.0004 | 1.39 |
| 46 | 2.25 | 0.0349 | 0.1174 | 0.2381 | 0.0005 | 1.35 |
| 47 | 2.26 | 0.0364 | 0.1175 | 0.2369 | 0.0003 | 1.35 |
| 48 | 2.28 | 0.0295 | 0.0950 | 0.1915 | 0.0005 | 1.67 |
| 49 | 2.31 | 0.0346 | 0.1187 | 0.2413 | 0.0004 | 1.34 |
| 50 | 2.32 | 0.0391 | 0.1262 | 0.2545 | 0.0010 | 1.25 |
| 51 | 2.36 | 0.0299 | 0.0964 | 0.1944 | 0.0005 | 1.64 |
| 52 | 2.38 | 0.0267 | 0.0849 | 0.1709 | 0.0007 | 1.86 |
| 53 | 2.38 | 0.0400 | 0.1267 | 0.2551 | 0.0006 | 1.25 |
| 54 | 2.41 | 0.0321 | 0.1037 | 0.2093 | 0.0007 | 1.52 |
| 55 | 2.44 | 0.0320 | 0.1069 | 0.2166 | 0.0005 | 1.48 |
| 56 | 2.46 | 0.0281 | 0.0891 | 0.1792 | 0.0009 | 1.77 |
| 57 | 2.48 | 0.0280 | 0.0881 | 0.1771 | 0.0003 | 1.80 |
| 58 | 2.51 | 0.0324 | 0.1052 | 0.2123 | 0.0005 | 1.51 |
| 59 | 2.54 | 0.0345 | 0.1095 | 0.2204 | 0.0004 | 1.45 |
| 60 | 2.57 | 0.0331 | 0.1062 | 0.2140 | 0.0007 | 1.49 |
| 61 | 2.58 | 0.0397 | 0.1255 | 0.2526 | 0.0011 | 1.26 |
| 62 | 2.58 | 0.0335 | 0.1059 | 0.2130 | 0.0011 | 1.49 |
| 63 | 2.59 | 0.0401 | 0.1253 | 0.2516 | 0.0005 | 1.27 |
| 64 | 2.62 | 0.0379 | 0.1216 | 0.2452 | 0.0006 | 1.30 |
| 65 | 2.64 | 0.0294 | 0.0931 | 0.1873 | 0.0006 | 1.70 |
| 66 | 2.69 | 0.0464 | 0.1507 | 0.3043 | 0.0008 | 1.05 |
| 67 | 2.71 | 0.0366 | 0.1155 | 0.2323 | 0.0010 | 1.37 |
| 68 | 2.72 | 0.0277 | 0.0878 | 0.1766 | 0.0012 | 1.79 |
| 69 | 2.73 | 0.0374 | 0.1178 | 0.2370 | 0.0007 | 1.34 |
| 70 | 2.75 | 0.0415 | 0.1306 | 0.2627 | 0.0005 | 1.21 |
| 71 | 2.77 | 0.0363 | 0.1133 | 0.2278 | 0.0005 | 1.40 |
| 72 | 2.81 | 0.0330 | 0.1021 | 0.2049 | 0.0021 | 1.53 |
| 73 | 2.81 | 0.0406 | 0.1274 | 0.2562 | 0.0013 | 1.24 |
| 74 | 2.84 | 0.0319 | 0.0993 | 0.1994 | 0.0007 | 1.59 |
| 75 | 2.89 | 0.0302 | 0.0953 | 0.1918 | 0.0006 | 1.66 |
| 76 | 2.89 | 0.0405 | 0.1255 | 0.2519 | 0.0008 | 1.26 |
| 77 | 2.90 | 0.0315 | 0.0991 | 0.1994 | 0.0010 | 1.59 |
| 78 | 2.94 | 0.0276 | 0.0870 | 0.1750 | 0.0009 | 1.81 |
| 79 | 2.95 | 0.0386 | 0.1209 | 0.2430 | 0.0010 | 1.31 |
| 80 | 2.98 | 0.0389 | 0.1211 | 0.2434 | 0.0011 | 1.30 |
| 81 | 2.99 | 0.0303 | 0.0959 | 0.1932 | 0.0009 | 1.64 |
| 82 | 3.02 | 0.0431 | 0.1343 | 0.2699 | 0.0007 | 1.18 |
| 83 | 3.04 | 0.0365 | 0.1188 | 0.2399 | 0.0010 | 1.33 |
| 84 | 3.06 | 0.0374 | 0.1161 | 0.2333 | 0.0006 | 1.36 |
| 85 | 3.07 | 0.0294 | 0.0910 | 0.1827 | 0.0011 | 1.73 |
| 86 | 3.09 | 0.0399 | 0.1230 | 0.2468 | 0.0008 | 1.29 |
| 87 | 3.11 | 0.0359 | 0.1139 | 0.2292 | 0.0007 | 1.39 |
| 88 | 3.15 | 0.0332 | 0.1052 | 0.2117 | 0.0010 | 1.50 |
| 89 | 3.16 | 0.0336 | 0.1038 | 0.2084 | 0.0013 | 1.51 |
| 90 | 3.18 | 0.0350 | 0.1098 | 0.2209 | 0.0015 | 1.43 |
| 91 | 3.24 | 0.0330 | 0.1045 | 0.2103 | 0.0016 | 1.50 |
| 92 | 3.24 | 0.0376 | 0.1166 | 0.2342 | 0.0011 | 1.35 |
| 93 | 3.28 | 0.0490 | 0.1508 | 0.3027 | 0.0010 | 1.05 |
| 94 | 3.30 | 0.0409 | 0.1253 | 0.2514 | 0.0021 | 1.25 |
| 95 | 3.33 | 0.0408 | 0.1261 | 0.2532 | 0.0009 | 1.25 |
| 96 | 3.37 | 0.0469 | 0.1428 | 0.2863 | 0.0014 | 1.10 |
| 97 | 3.40 | 0.0366 | 0.1123 | 0.2254 | 0.0017 | 1.40 |
| 98 | 3.42 | 0.0304 | 0.0944 | 0.1897 | 0.0010 | 1.67 |
| 99 | 3.49 | 0.0320 | 0.0990 | 0.1988 | 0.0011 | 1.59 |
| 100 | 3.52 | 0.0361 | 0.1100 | 0.2206 | 0.0011 | 1.43 |
| 101 | 3.55 | 0.0422 | 0.1278 | 0.2562 | 0.0011 | 1.23 |
| 102 | 3.57 | 0.0410 | 0.1262 | 0.2535 | 0.0016 | 1.25 |
| 103 | 3.58 | 0.0444 | 0.1362 | 0.2734 | 0.0012 | 1.16 |
| 104 | 3.61 | 0.0478 | 0.1451 | 0.2909 | 0.0011 | 1.09 |
| 105 | 3.62 | 0.0463 | 0.1413 | 0.2833 | 0.0019 | 1.11 |
| 106 | 3.65 | 0.0487 | 0.1475 | 0.2956 | 0.0011 | 1.07 |
| 107 | 3.69 | 0.0498 | 0.1509 | 0.3024 | 0.0019 | 1.04 |
| 108 | 3.72 | 0.0400 | 0.1197 | 0.2395 | 0.0006 | 1.32 |
| 109 | 3.73 | 0.0366 | 0.1124 | 0.2258 | 0.0028 | 1.38 |
| 110 | 3.78 | 0.0426 | 0.1271 | 0.2543 | 0.0023 | 1.23 |
| 111 | 3.82 | 0.0437 | 0.1308 | 0.2618 | 0.0022 | 1.20 |
| 112 | 3.83 | 0.0535 | 0.1611 | 0.3228 | 0.0011 | 0.981 |
| 113 | 3.86 | 0.0444 | 0.1299 | 0.2594 | 0.0021 | 1.21 |
| 114 | 3.87 | 0.0650 | 0.1936 | 0.3874 | 0.0033 | 0.808 |
| 115 | 3.90 | 0.0405 | 0.1220 | 0.2445 | 0.0033 | 1.27 |
| 116 | 3.93 | 0.0574 | 0.1712 | 0.3427 | 0.0023 | 0.918 |
| 117 | 3.95 | 0.0414 | 0.1244 | 0.2492 | 0.0036 | 1.24 |
| 118 | 3.97 | 0.0473 | 0.1429 | 0.2864 | 0.0027 | 1.09 |
| 119 | 3.99 | 0.0450 | 0.1342 | 0.2685 | 0.0017 | 1.17 |
| 120 | 4.02 | 0.0497 | 0.1493 | 0.2991 | 0.0024 | 1.05 |
| 121 | 4.04 | 0.0961 | 0.2837 | 0.5671 | 0.0029 | 0.555 |
| 122 | 4.08 | 0.0680 | 0.2030 | 0.4066 | 0.0015 | 0.778 |
| 123 | 4.11 | 0.0558 | 0.1659 | 0.3319 | 0.0018 | 0.949 |
| 124 | 4.15 | 0.0438 | 0.1280 | 0.2556 | 0.0029 | 1.22 |
| 125 | 4.18 | 0.0658 | 0.1968 | 0.3943 | 0.0015 | 0.803 |
| 126 | 4.23 | 0.0450 | 0.1322 | 0.2640 | 0.0050 | 1.16 |
| 127 | 4.23 | 0.0699 | 0.2048 | 0.4091 | 0.0023 | 0.768 |
| 128 | 4.26 | 0.0529 | 0.1565 | 0.3129 | 0.0044 | 0.989 |
| 129 | 4.32 | 0.0819 | 0.2387 | 0.4766 | 0.0035 | 0.657 |
| 130 | 4.35 | 0.0695 | 0.2058 | 0.4116 | 0.0042 | 0.758 |
| 131 | 4.36 | 0.0716 | 0.2125 | 0.4252 | 0.0070 | 0.725 |
| 132 | 4.40 | 0.0711 | 0.2109 | 0.4220 | 0.0034 | 0.743 |
| 133 | 4.44 | 0.0653 | 0.1902 | 0.3796 | 0.0047 | 0.817 |
| 134 | 4.51 | 0.1008 | 0.2942 | 0.5872 | 0.0041 | 0.534 |
| 135 | 4.58 | 0.0702 | 0.2058 | 0.4112 | 0.0140 | 0.724 |
| 136 | 4.74 | 0.0672 | 0.1993 | 0.3987 | 0.0183 | 0.731 |
| 137 | 4.79 | 0.0802 | 0.2373 | 0.4746 | 0.0031 | 0.662 |
| 138 | 4.82 | 0.0802 | 0.2412 | 0.4833 | 0.0045 | 0.648 |
| 139 | 5.48 | 0.2656 | 0.8595 | 1.7363 | 0.0001 | 0.185 |
| 140 | 6.01 | 0.1510 | 0.4934 | 0.9976 | 0.0752 | 0.280 |
| 141 | 6.08 | 0.1670 | 0.4674 | 0.9291 | 0.0148 | 0.330 |
| 142 | 6.11 | 0.1844 | 0.5618 | 1.1274 | 0.0000 | 0.283 |
| 143 | 6.28 | 0.1190 | 0.3529 | 0.7061 | 0.0269 | 0.419 |
| 144 | 6.37 | 0.1257 | 0.3439 | 0.6819 | 0.0307 | 0.425 |
| 145 | 6.49 | 0.1092 | 0.2926 | 0.5787 | 0.0607 | 0.450 |
| 146 | 6.59 | 0.1496 | 0.4552 | 0.9138 | 0.0181 | 0.336 |
| 147 | 6.81 | 0.1790 | 0.5076 | 1.0102 | 0.0000 | 0.314 |
| 148 | 7.00 | 0.1948 | 0.5400 | 1.0716 | 0.0000 | 0.295 |
| 149 | 7.21 | 0.0938 | 0.2493 | 0.4924 | 0.0219 | 0.587 |
| 150 | 7.33 | 0.1264 | 0.3466 | 0.6869 | 0.0322 | 0.420 |
| 151 | 7.40 | 0.1413 | 0.3861 | 0.7649 | 0.0473 | 0.367 |
| 152 | 7.41 | 0.0938 | 0.2557 | 0.5064 | 0.0824 | 0.471 |
| 153 | 7.53 | 0.1287 | 0.3468 | 0.6859 | 0.0375 | 0.414 |
| 154 | 7.64 | 0.1338 | 0.3602 | 0.7122 | 0.0284 | 0.410 |
| 155 | 7.68 | 0.2061 | 0.5397 | 1.0636 | 0.0194 | 0.285 |
| 156 | 7.88 | 0.1360 | 0.3469 | 0.6814 | 0.0227 | 0.431 |
| 157 | 8.03 | 0.2199 | 0.5739 | 1.1304 | 0.0395 | 0.259 |
| 158 | 8.23 | 0.0927 | 0.2396 | 0.4714 | 0.1664 | 0.392 |
| 159 | 8.33 | 0.1106 | 0.2821 | 0.5541 | 0.1112 | 0.405 |
| 160 | 8.46 | 0.1331 | 0.3380 | 0.6634 | 0.0349 | 0.427 |
| 161 | 8.67 | 0.1085 | 0.2749 | 0.5392 | 0.1470 | 0.377 |
| 162 | 8.87 | 0.1499 | 0.3760 | 0.7367 | 0.1784 | 0.287 |

Over the whole mesh at 300 K, with the branches numbered by frequency and the means weighted by heat capacity:

| Branch | Mean THz | Heat capacity (kJ/(m³ K)) | Mean speed (km/s) | Mean width (THz) | Particle conductivity (mW/(m K)) |
| --- | --- | --- | --- | --- | --- |
| 1 | 0.52 | 8.1 | 0.695 | 0.0442 | 23.7 |
| 2 | 0.61 | 8.1 | 0.683 | 0.0606 | 25.7 |
| 3 | 0.67 | 8.1 | 0.643 | 0.0435 | 18.2 |
| 4 | 0.72 | 8.2 | 0.666 | 0.0397 | 16.5 |
| 5 | 0.78 | 8.2 | 0.633 | 0.0425 | 11.1 |
| 6 | 0.83 | 8.2 | 0.584 | 0.0456 | 8.5 |
| 7 | 0.88 | 8.2 | 0.510 | 0.0464 | 7.9 |
| 8 | 0.94 | 8.2 | 0.420 | 0.0474 | 2.4 |
| 9 | 0.99 | 8.2 | 0.398 | 0.0487 | 2.7 |
| 10 | 1.03 | 8.2 | 0.389 | 0.0490 | 2.4 |
| 11 | 1.07 | 8.2 | 0.283 | 0.0549 | 0.8 |
| 12 | 1.11 | 8.2 | 0.297 | 0.0583 | 1.2 |
| 13 | 1.15 | 8.2 | 0.293 | 0.0587 | 0.8 |
| 14 | 1.19 | 8.2 | 0.243 | 0.0651 | 0.5 |
| 15 | 1.23 | 8.2 | 0.271 | 0.0709 | 0.6 |
| 16 | 1.27 | 8.2 | 0.265 | 0.0783 | 0.5 |
| 17 | 1.31 | 8.2 | 0.258 | 0.0867 | 0.4 |
| 18 | 1.34 | 8.2 | 0.213 | 0.0877 | 0.3 |
| 19 | 1.38 | 8.2 | 0.209 | 0.0874 | 0.3 |
| 20 | 1.41 | 8.1 | 0.232 | 0.0836 | 0.4 |
| 21 | 1.45 | 8.1 | 0.276 | 0.0807 | 0.5 |
| 22 | 1.48 | 8.1 | 0.274 | 0.0788 | 0.5 |
| 23 | 1.52 | 8.1 | 0.245 | 0.0814 | 0.4 |
| 24 | 1.56 | 8.1 | 0.283 | 0.0816 | 0.5 |
| 25 | 1.59 | 8.1 | 0.295 | 0.0818 | 0.6 |
| 26 | 1.63 | 8.1 | 0.240 | 0.0836 | 0.4 |
| 27 | 1.67 | 8.1 | 0.239 | 0.0863 | 0.3 |
| 28 | 1.70 | 8.1 | 0.223 | 0.0871 | 0.3 |
| 29 | 1.74 | 8.1 | 0.213 | 0.0911 | 0.3 |
| 30 | 1.77 | 8.1 | 0.221 | 0.0875 | 0.3 |
| 31 | 1.80 | 8.1 | 0.237 | 0.0899 | 0.3 |
| 32 | 1.83 | 8.1 | 0.227 | 0.0918 | 0.3 |
| 33 | 1.86 | 8.1 | 0.204 | 0.0932 | 0.2 |
| 34 | 1.89 | 8.1 | 0.221 | 0.0927 | 0.3 |
| 35 | 1.92 | 8.1 | 0.216 | 0.0958 | 0.3 |
| 36 | 1.95 | 8.1 | 0.201 | 0.1084 | 0.2 |
| 37 | 1.98 | 8.1 | 0.205 | 0.1107 | 0.2 |
| 38 | 2.01 | 8.1 | 0.206 | 0.1152 | 0.2 |
| 39 | 2.03 | 8.1 | 0.206 | 0.1152 | 0.2 |
| 40 | 2.06 | 8.1 | 0.172 | 0.1208 | 0.1 |
| 41 | 2.08 | 8.1 | 0.179 | 0.1193 | 0.1 |
| 42 | 2.11 | 8.1 | 0.179 | 0.1150 | 0.2 |
| 43 | 2.13 | 8.1 | 0.223 | 0.1157 | 0.2 |
| 44 | 2.16 | 8.1 | 0.164 | 0.1188 | 0.1 |
| 45 | 2.19 | 8.1 | 0.168 | 0.1159 | 0.1 |
| 46 | 2.22 | 8.1 | 0.170 | 0.1121 | 0.1 |
| 47 | 2.24 | 8.1 | 0.165 | 0.1126 | 0.1 |
| 48 | 2.27 | 8.1 | 0.170 | 0.1119 | 0.1 |
| 49 | 2.30 | 8.1 | 0.147 | 0.1185 | 0.1 |
| 50 | 2.32 | 8.1 | 0.172 | 0.1157 | 0.1 |
| 51 | 2.35 | 8.1 | 0.162 | 0.1144 | 0.1 |
| 52 | 2.37 | 8.1 | 0.158 | 0.1091 | 0.1 |
| 53 | 2.40 | 8.1 | 0.166 | 0.1076 | 0.1 |
| 54 | 2.42 | 8.1 | 0.147 | 0.1080 | 0.1 |
| 55 | 2.44 | 8.1 | 0.133 | 0.1066 | 0.1 |
| 56 | 2.46 | 8.1 | 0.144 | 0.1069 | 0.1 |
| 57 | 2.49 | 8.1 | 0.156 | 0.1081 | 0.1 |
| 58 | 2.51 | 8.1 | 0.137 | 0.1084 | 0.1 |
| 59 | 2.53 | 8.1 | 0.147 | 0.1113 | 0.1 |
| 60 | 2.56 | 8.1 | 0.135 | 0.1093 | 0.1 |
| 61 | 2.58 | 8.1 | 0.147 | 0.1116 | 0.1 |
| 62 | 2.60 | 8.1 | 0.125 | 0.1136 | 0.1 |
| 63 | 2.62 | 8.1 | 0.139 | 0.1107 | 0.1 |
| 64 | 2.64 | 8.1 | 0.155 | 0.1130 | 0.1 |
| 65 | 2.66 | 8.1 | 0.156 | 0.1133 | 0.1 |
| 66 | 2.68 | 8.1 | 0.140 | 0.1133 | 0.1 |
| 67 | 2.71 | 8.1 | 0.132 | 0.1100 | 0.1 |
| 68 | 2.73 | 8.1 | 0.153 | 0.1126 | 0.1 |
| 69 | 2.75 | 8.1 | 0.153 | 0.1142 | 0.1 |
| 70 | 2.78 | 8.1 | 0.148 | 0.1125 | 0.1 |
| 71 | 2.81 | 8.0 | 0.136 | 0.1063 | 0.1 |
| 72 | 2.83 | 8.0 | 0.164 | 0.1066 | 0.1 |
| 73 | 2.85 | 8.0 | 0.138 | 0.1069 | 0.1 |
| 74 | 2.88 | 8.0 | 0.158 | 0.1124 | 0.1 |
| 75 | 2.90 | 8.0 | 0.164 | 0.1117 | 0.1 |
| 76 | 2.92 | 8.0 | 0.173 | 0.1128 | 0.1 |
| 77 | 2.94 | 8.0 | 0.144 | 0.1121 | 0.1 |
| 78 | 2.97 | 8.0 | 0.158 | 0.1125 | 0.1 |
| 79 | 2.98 | 8.0 | 0.144 | 0.1192 | 0.1 |
| 80 | 3.01 | 8.0 | 0.141 | 0.1192 | 0.1 |
| 81 | 3.03 | 8.0 | 0.161 | 0.1151 | 0.1 |
| 82 | 3.05 | 8.0 | 0.162 | 0.1164 | 0.1 |
| 83 | 3.07 | 8.0 | 0.155 | 0.1171 | 0.1 |
| 84 | 3.10 | 8.0 | 0.156 | 0.1154 | 0.1 |
| 85 | 3.13 | 8.0 | 0.156 | 0.1172 | 0.1 |
| 86 | 3.15 | 8.0 | 0.160 | 0.1169 | 0.1 |
| 87 | 3.17 | 8.0 | 0.153 | 0.1204 | 0.1 |
| 88 | 3.19 | 8.0 | 0.168 | 0.1193 | 0.1 |
| 89 | 3.21 | 8.0 | 0.150 | 0.1189 | 0.1 |
| 90 | 3.23 | 8.0 | 0.151 | 0.1202 | 0.1 |
| 91 | 3.25 | 8.0 | 0.151 | 0.1219 | 0.1 |
| 92 | 3.27 | 8.0 | 0.140 | 0.1281 | 0.1 |
| 93 | 3.29 | 8.0 | 0.138 | 0.1278 | 0.1 |
| 94 | 3.31 | 8.0 | 0.125 | 0.1348 | 0.1 |
| 95 | 3.34 | 8.0 | 0.137 | 0.1299 | 0.1 |
| 96 | 3.37 | 8.0 | 0.147 | 0.1254 | 0.1 |
| 97 | 3.39 | 8.0 | 0.150 | 0.1257 | 0.1 |
| 98 | 3.42 | 8.0 | 0.162 | 0.1240 | 0.1 |
| 99 | 3.44 | 8.0 | 0.155 | 0.1239 | 0.1 |
| 100 | 3.47 | 8.0 | 0.180 | 0.1212 | 0.1 |
| 101 | 3.49 | 8.0 | 0.168 | 0.1275 | 0.1 |
| 102 | 3.52 | 8.0 | 0.152 | 0.1349 | 0.1 |
| 103 | 3.55 | 8.0 | 0.144 | 0.1357 | 0.1 |
| 104 | 3.58 | 8.0 | 0.143 | 0.1420 | 0.1 |
| 105 | 3.61 | 8.0 | 0.146 | 0.1412 | 0.1 |
| 106 | 3.63 | 8.0 | 0.142 | 0.1513 | 0.1 |
| 107 | 3.67 | 8.0 | 0.124 | 0.1560 | 0.1 |
| 108 | 3.69 | 8.0 | 0.118 | 0.1419 | 0.0 |
| 109 | 3.72 | 7.9 | 0.133 | 0.1375 | 0.1 |
| 110 | 3.75 | 7.9 | 0.125 | 0.1377 | 0.1 |
| 111 | 3.78 | 7.9 | 0.109 | 0.1272 | 0.0 |
| 112 | 3.81 | 7.9 | 0.140 | 0.1363 | 0.1 |
| 113 | 3.84 | 7.9 | 0.145 | 0.1449 | 0.1 |
| 114 | 3.87 | 7.9 | 0.126 | 0.1522 | 0.1 |
| 115 | 3.90 | 7.9 | 0.140 | 0.1486 | 0.1 |
| 116 | 3.93 | 7.9 | 0.140 | 0.1507 | 0.1 |
| 117 | 3.96 | 7.9 | 0.110 | 0.1562 | 0.0 |
| 118 | 3.98 | 7.9 | 0.130 | 0.1629 | 0.1 |
| 119 | 4.01 | 7.9 | 0.134 | 0.1614 | 0.1 |
| 120 | 4.04 | 7.9 | 0.128 | 0.1853 | 0.0 |
| 121 | 4.06 | 7.9 | 0.132 | 0.1824 | 0.1 |
| 122 | 4.09 | 7.9 | 0.149 | 0.1730 | 0.1 |
| 123 | 4.12 | 7.9 | 0.135 | 0.1788 | 0.1 |
| 124 | 4.15 | 7.9 | 0.150 | 0.1725 | 0.1 |
| 125 | 4.19 | 7.9 | 0.166 | 0.1749 | 0.1 |
| 126 | 4.23 | 7.9 | 0.163 | 0.1764 | 0.1 |
| 127 | 4.27 | 7.9 | 0.136 | 0.1852 | 0.1 |
| 128 | 4.31 | 7.9 | 0.157 | 0.1952 | 0.1 |
| 129 | 4.34 | 7.9 | 0.119 | 0.2199 | 0.0 |
| 130 | 4.37 | 7.9 | 0.109 | 0.2026 | 0.0 |
| 131 | 4.40 | 7.9 | 0.154 | 0.2073 | 0.1 |
| 132 | 4.43 | 7.9 | 0.125 | 0.2115 | 0.0 |
| 133 | 4.46 | 7.8 | 0.126 | 0.2408 | 0.0 |
| 134 | 4.50 | 7.8 | 0.159 | 0.2472 | 0.1 |
| 135 | 4.59 | 7.8 | 0.083 | 0.2182 | 0.0 |
| 136 | 4.74 | 7.8 | 0.078 | 0.2249 | 0.0 |
| 137 | 4.76 | 7.8 | 0.117 | 0.2214 | 0.0 |
| 138 | 4.81 | 7.8 | 0.071 | 0.2530 | 0.0 |
| 139 | 5.39 | 7.7 | 0.146 | 0.9127 | 0.0 |
| 140 | 5.95 | 7.6 | 0.132 | 0.6780 | 0.0 |
| 141 | 6.01 | 7.6 | 0.167 | 0.6394 | 0.0 |
| 142 | 6.19 | 7.5 | 0.329 | 0.5798 | 0.1 |
| 143 | 6.40 | 7.5 | 0.314 | 0.4913 | 0.1 |
| 144 | 6.49 | 7.5 | 0.271 | 0.5315 | 0.1 |
| 145 | 6.58 | 7.5 | 0.334 | 0.4820 | 0.1 |
| 146 | 6.70 | 7.4 | 0.396 | 0.4833 | 0.2 |
| 147 | 6.92 | 7.4 | 0.312 | 0.5171 | 0.1 |
| 148 | 7.10 | 7.4 | 0.243 | 0.6000 | 0.1 |
| 149 | 7.24 | 7.3 | 0.205 | 0.4916 | 0.0 |
| 150 | 7.37 | 7.3 | 0.255 | 0.4072 | 0.1 |
| 151 | 7.44 | 7.3 | 0.191 | 0.4463 | 0.0 |
| 152 | 7.53 | 7.3 | 0.394 | 0.3820 | 0.2 |
| 153 | 7.61 | 7.2 | 0.347 | 0.3994 | 0.2 |
| 154 | 7.74 | 7.2 | 0.430 | 0.3924 | 0.2 |
| 155 | 7.87 | 7.2 | 0.466 | 0.5147 | 0.2 |
| 156 | 7.97 | 7.2 | 0.320 | 0.6251 | 0.1 |
| 157 | 8.09 | 7.1 | 0.374 | 0.5066 | 0.1 |
| 158 | 8.22 | 7.1 | 0.323 | 0.4734 | 0.1 |
| 159 | 8.30 | 7.1 | 0.362 | 0.4693 | 0.2 |
| 160 | 8.42 | 7.1 | 0.384 | 0.4524 | 0.2 |
| 161 | 8.60 | 7.0 | 0.411 | 0.3328 | 0.2 |
| 162 | 8.91 | 6.9 | 0.385 | 0.7619 | 0.1 |

The heat capacity comes to 1.28 MJ/(m³ K), and the last column to 0.143 W/(m K). The mean mode moves at 0.21 km/s and has a width of 0.18 THz, against a mean spacing between branches of 9.06/162 = 0.056 THz. Weighted by the particle conductivity, the median speed is 1.26 km/s, the median lifetime 8.5 ps and the median mean free path 13 nm.

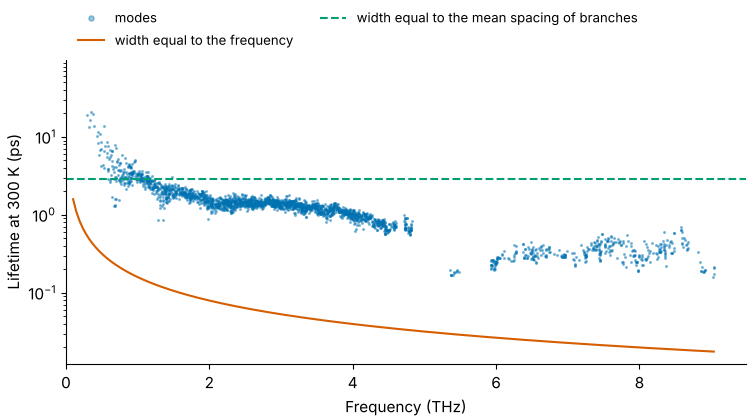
The lifetimes at 300 K of 2,500 modes of S5, picked at random from the mesh's distinct wave vectors. Modes below the dashed line overlap their neighbours, as do some above it where branches crowd. Below the solid line a mode would hardly oscillate, and none of those drawn lies there.

#### The conductivity

Conductivities are in W/(m K). x, y and z are the Cartesian axes in which the conventional cell's unit vectors are a = (1.000, 0.000, 0.000), b = (0.006, 1.000, 0.000), c = (0.058, 0.048, 0.997).

| T (K) | xx | yy | zz | yz | xz | xy | Mean as particles | Mean between branches | Mean in total | Width ÷ frequency, capped at 100%, mean by heat capacity |
| --- | --- | --- | --- | --- | --- | --- | --- | --- | --- | --- |
| 50 | 1.090 | 1.060 | 1.221 | −0.066 | −0.090 | −0.076 | 1.046 | 0.077 | 1.124 | 0.7% |
| 100 | 0.601 | 0.574 | 0.641 | −0.027 | −0.026 | −0.033 | 0.450 | 0.156 | 0.605 | 1.5% |
| 150 | 0.483 | 0.458 | 0.505 | −0.017 | −0.010 | −0.022 | 0.291 | 0.191 | 0.482 | 2.4% |
| 200 | 0.429 | 0.405 | 0.444 | −0.013 | −0.004 | −0.017 | 0.216 | 0.210 | 0.426 | 3.2% |
| 300 | 0.376 | 0.355 | 0.385 | −0.008 | 0.002 | −0.012 | 0.143 | 0.229 | 0.372 | 4.8% |
| 400 | 0.349 | 0.331 | 0.356 | −0.006 | 0.005 | −0.009 | 0.107 | 0.238 | 0.345 | 6.4% |
| 500 | 0.332 | 0.316 | 0.337 | −0.005 | 0.006 | −0.007 | 0.086 | 0.243 | 0.329 | 8.0% |
| 600 | 0.321 | 0.306 | 0.325 | −0.004 | 0.007 | −0.006 | 0.071 | 0.246 | 0.317 | 9.6% |
| 750 | 0.308 | 0.296 | 0.311 | −0.003 | 0.007 | −0.004 | 0.057 | 0.248 | 0.305 | 12.1% |
| 900 | 0.299 | 0.289 | 0.300 | −0.002 | 0.007 | −0.003 | 0.048 | 0.249 | 0.296 | 14.5% |

At 300 K the principal values are 0.349, 0.378 and 0.390, and the terms between branches give 62% of the mean. From 300 to 600 K the mean goes as T to the power −0.23, where particles with a classical heat capacity would give −1. The value at 50 K hangs on few modes, and is the least sure.

With the heat capacity C, the mean conductivity gives the diffusivity κ/C, which sets how fast a change of temperature spreads, and the effusivity √(κC), which sets how much heat a surface takes up.

| T (K) | κ (W/(m K)) | C (MJ/(m³ K)) | Diffusivity (mm²/s) | Effusivity (W √s/(m² K)) |
| --- | --- | --- | --- | --- |
| 100 | 0.605 | 1.04 | 0.579 | 790 |
| 300 | 0.372 | 1.28 | 0.290 | 690 |
| 600 | 0.317 | 1.31 | 0.241 | 650 |

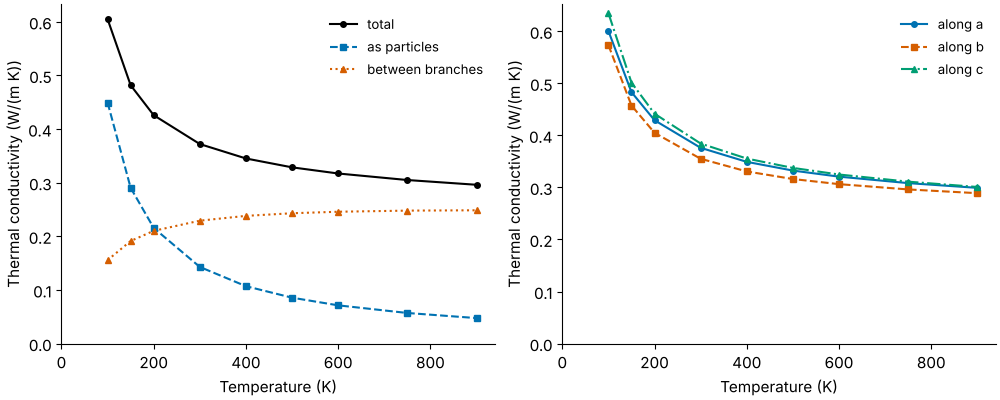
The lattice's thermal conductivity of S5, from the first run (on a mesh, with Lorentzian lines), as the mean over directions with its two parts (left), and in total along the conventional cell's axes (right).

#### Which phonons carry it

| Frequency (THz) | Particle conductivity at 300 K (mW/(m K)) |
| --- | --- |
| 0.00 to 0.45 | 53.6 |
| 0.45 to 0.90 | 59.6 |
| 0.90 to 1.36 | 11.0 |
| 1.36 to 1.81 | 5.0 |
| 1.81 to 2.26 | 3.1 |
| 2.26 to 2.71 | 2.1 |
| 2.71 to 3.16 | 2.1 |
| 3.16 to 3.62 | 1.8 |
| 3.62 to 4.07 | 0.9 |
| 4.07 to 4.52 | 0.8 |
| 4.52 to 4.97 | 0.1 |
| 4.97 to 5.42 | 0.0 |
| 5.42 to 5.87 | 0.0 |
| 5.87 to 6.33 | 0.1 |
| 6.33 to 6.78 | 0.5 |
| 6.78 to 7.23 | 0.2 |
| 7.23 to 7.68 | 0.5 |
| 7.68 to 8.13 | 0.7 |
| 8.13 to 8.59 | 0.6 |
| 8.59 to 9.04 | 0.2 |

| Mean free path up to (nm) | Share of the particle conductivity |
| --- | --- |
| 0.12 | 0.8% |
| 0.24 | 3.8% |
| 0.48 | 9.7% |
| 0.96 | 15.0% |
| 1.9 | 19.6% |
| 3.9 | 26.1% |
| 7.7 | 38.8% |
| 15 | 53.7% |
| 31 | 75.0% |
| 62 | 85.3% |

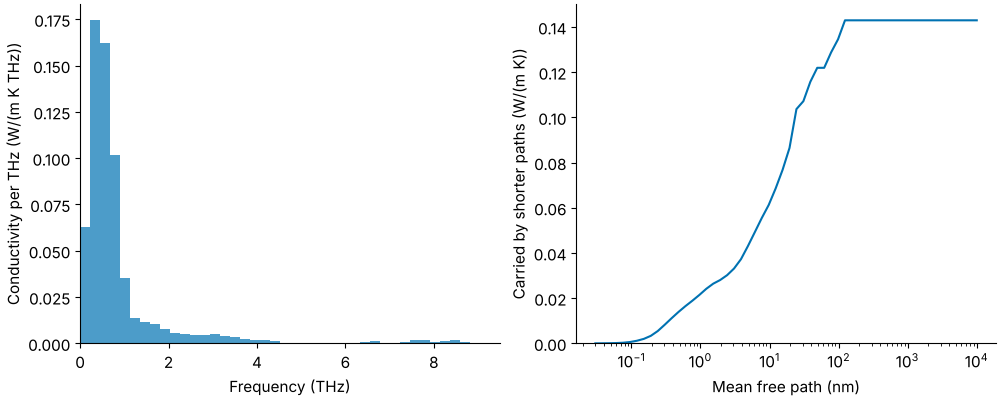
Which phonons of S5 carry the particle part of the conductivity at 300 K, by frequency (left) and accumulated over mean free path (right). Half of it comes from under 0.6 THz, and half from paths shorter than 13 nm.

Walls a distance L apart add a rate of about v/L to each mode. This is the mean conductivity with them, taking the terms between branches as unchanged, beside that of an isotopically pure crystal.

| T (K) | Large crystal | L = 10 nm | L = 30 nm | L = 100 nm | L = 1,000 nm | No isotopes |
| --- | --- | --- | --- | --- | --- | --- |
| 100 | 0.605 | 0.290 | 0.365 | 0.457 | 0.575 | 0.608 |
| 300 | 0.372 | 0.300 | 0.326 | 0.350 | 0.369 | 0.373 |
| 600 | 0.317 | 0.290 | 0.302 | 0.311 | 0.316 | 0.317 |

#### Convergence

At 300 K, as means over directions in W/(m K):

| Run | Wave vectors | Range of the constants (Å) | As particles | Between branches | Total |
| --- | --- | --- | --- | --- | --- |
| Main | 126 | 6.85 | 0.143 | 0.229 | 0.372 |
| Coarser mesh | 30 | 6.85 | 0.104 | 0.231 | 0.334 |
| Coarser mesh and shorter range | 30 | 5.62 | 0.106 | 0.230 | 0.336 |

The runs' differences give an error bar on the mean at 300 K. Where the finer mesh gives more, what a mesh misses is taken to go as its spacing.

| Source | Arithmetic | Change (W/(m K)) |
| --- | --- | --- |
| Mesh, carried on to an endless one | (0.372 − 0.334)/(∛(126/30) − 1) | 0.062 |
| Range of the constants | 0.336 − 0.334 | 0.002 |

The root of the sum of their squares is 0.062 W/(m K).

A finite mesh misses the longest sound waves, and relaxation times treat collisions that keep the crystal momentum as if they resisted the flow. Both tend to make the value too low, and leaving out four-phonon scattering and defects makes it too high.

### The polymorph's values

At 300 K the mean is 0.37 ± 0.06 W/(m K). That bar is the mean's alone, and covers the mesh and the range of the third-order constants, but those constants weren't tested against DFT for S5. It doesn't cover the harmonic supercell's size, four-phonon scattering, the shift of frequencies with temperature or defects, which may matter more.

At 300 K S5 conducts 0.376, 0.355 and 0.384 W/(m K) along its conventional axes a, b and c. Half of its particle part comes from mean free paths under 13 nm, and grains of 30 nm would bring the mean down to 0.326 W/(m K).

In S5 a coarser mesh changes the value at 300 K by −10%, so it isn't converged to better than that. In S5 48% of the rms force at 600 K isn't harmonic, so its values at that temperature and above are rough. No separate long-range electric term is added to the phonons, so the splitting of longitudinal from transverse optical modes is missing at Γ and rough near it. The values are for a perfect crystal, and assume that the phase survives at each temperature.



Further known sources of error: the mesh of k-points or wave vectors.

## Inelastic neutron scattering of polymorph S5

The phonons here are calculated in the learned interatomic potential that was used for the structure search.

A neutron that creates a phonon loses that phonon's energy, so the scattering at each momentum transfer Q maps the spectrum. For one mode of angular frequency ω and eigenvector e, the strength is |Σ b·exp(−Q·U·Q/2)·(Q·e)/√m|²·(n + 1)·ħ/(2ω). Σ runs over the primitive cell's N atoms, b is the natural element's coherent scattering length in pymatgen's table, U the atom's mean square displacement, m its mass and n the mode's occupation. The dynamical matrix is taken at Q with the atoms' positions in its phases, so e already holds the phase factor through which the atoms interfere. S(Q, E) is the sum of the strengths in an energy bin, averaged over the directions of Q, and divided by N and by the bin's width. Modes under 0.1 THz are left out.

### Polymorph S5

The phonons are the learned potential's, from a supercell of 1296 atoms. In each of 40 shells of Q, 0.25 1/Å thick, 100 vectors were drawn at random. The table gives S(Q, E) in thousandths of fm² per meV and atom, averaged over ranges of Q in 1/Å. Empty rows are skipped. Below the optical modes the scattering comes from few of the vectors, and is the least sure. Warming fills the low modes, but its thermal factor also weakens every one-phonon line, so the warm spectrum can lie under the cold one at high energies.

| Energy (meV) | 20 K, Q 0 to 2 | 20 K, Q 2 to 4 | 20 K, Q 4 to 6 | 20 K, Q 6 to 8 | 20 K, Q 8 to 10 | 300 K, Q 2 to 10 |
| --- | --- | --- | --- | --- | --- | --- |
| 0.0 to 1.0 | 1.1 | 18.3 | 35.8 | 59.3 | 103.1 | 270.9 |
| 1.0 to 1.9 | 2.6 | 48.5 | 98.0 | 155.8 | 269.1 | 562.3 |
| 1.9 to 2.9 | 6.6 | 78.5 | 180.1 | 306.8 | 477.2 | 788.3 |
| 2.9 to 3.9 | 7.3 | 87.3 | 223.0 | 391.2 | 578.7 | 798.9 |
| 3.9 to 4.9 | 7.5 | 77.5 | 198.1 | 360.6 | 528.7 | 603.5 |
| 4.9 to 5.8 | 6.7 | 69.1 | 178.4 | 317.1 | 463.0 | 462.6 |
| 5.8 to 6.8 | 5.3 | 56.8 | 147.3 | 248.8 | 368.8 | 340.3 |
| 6.8 to 7.8 | 5.9 | 58.0 | 147.4 | 260.1 | 383.9 | 315.6 |
| 7.8 to 8.8 | 7.1 | 66.1 | 173.0 | 298.7 | 450.5 | 332.2 |
| 8.8 to 9.7 | 7.5 | 62.9 | 157.1 | 277.5 | 415.6 | 284.8 |
| 9.7 to 10.7 | 8.0 | 63.3 | 161.6 | 290.0 | 433.1 | 275.9 |
| 10.7 to 11.7 | 7.8 | 58.6 | 154.3 | 275.0 | 410.8 | 245.7 |
| 11.7 to 12.7 | 7.3 | 56.5 | 144.7 | 254.5 | 382.4 | 216.7 |
| 12.7 to 13.6 | 6.9 | 52.4 | 135.3 | 238.7 | 364.4 | 191.7 |
| 13.6 to 14.6 | 5.9 | 41.9 | 110.9 | 202.7 | 288.5 | 149.4 |
| 14.6 to 15.6 | 5.1 | 33.7 | 90.6 | 161.1 | 234.4 | 116.5 |
| 15.6 to 16.6 | 5.0 | 31.7 | 84.2 | 151.6 | 222.7 | 106.0 |
| 16.6 to 17.5 | 4.6 | 26.2 | 70.3 | 126.3 | 189.0 | 84.7 |
| 17.5 to 18.5 | 4.6 | 24.3 | 65.7 | 120.3 | 181.4 | 77.5 |
| 18.5 to 19.5 | 1.4 | 7.2 | 19.3 | 34.6 | 50.1 | 21.9 |
| 19.5 to 20.5 | 1.6 | 9.3 | 25.1 | 46.4 | 68.7 | 28.1 |
| 21.4 to 22.4 | 0.9 | 4.0 | 9.6 | 18.6 | 28.6 | 10.3 |
| 22.4 to 23.4 | 0.2 | 1.2 | 2.3 | 4.3 | 8.2 | 2.7 |
| 24.3 to 25.3 | 1.9 | 9.9 | 24.9 | 48.6 | 67.9 | 25.7 |
| 25.3 to 26.3 | 1.1 | 5.1 | 12.3 | 24.8 | 34.0 | 12.8 |
| 26.3 to 27.3 | 2.3 | 11.1 | 28.8 | 54.4 | 75.0 | 28.2 |
| 27.3 to 28.2 | 1.3 | 6.5 | 16.1 | 27.6 | 42.2 | 15.2 |
| 28.2 to 29.2 | 0.9 | 4.6 | 12.8 | 22.3 | 32.1 | 11.3 |
| 29.2 to 30.2 | 1.5 | 7.8 | 19.8 | 36.0 | 52.8 | 18.2 |
| 30.2 to 31.2 | 2.2 | 11.5 | 27.0 | 47.1 | 71.0 | 25.0 |
| 31.2 to 32.1 | 1.7 | 8.7 | 22.2 | 40.3 | 62.4 | 20.6 |
| 32.1 to 33.1 | 1.5 | 8.1 | 20.6 | 37.0 | 51.3 | 18.0 |
| 33.1 to 34.1 | 1.4 | 7.2 | 18.1 | 35.5 | 48.2 | 16.7 |
| 34.1 to 35.1 | 1.4 | 7.7 | 19.5 | 35.0 | 55.2 | 17.8 |
| 35.1 to 36.0 | 0.7 | 4.5 | 9.8 | 18.4 | 26.7 | 9.1 |
| 36.0 to 37.0 | 0.5 | 2.7 | 6.7 | 12.6 | 18.1 | 6.0 |
| 37.0 to 38.0 | 0.1 | 0.8 | 2.5 | 4.2 | 6.2 | 2.0 |

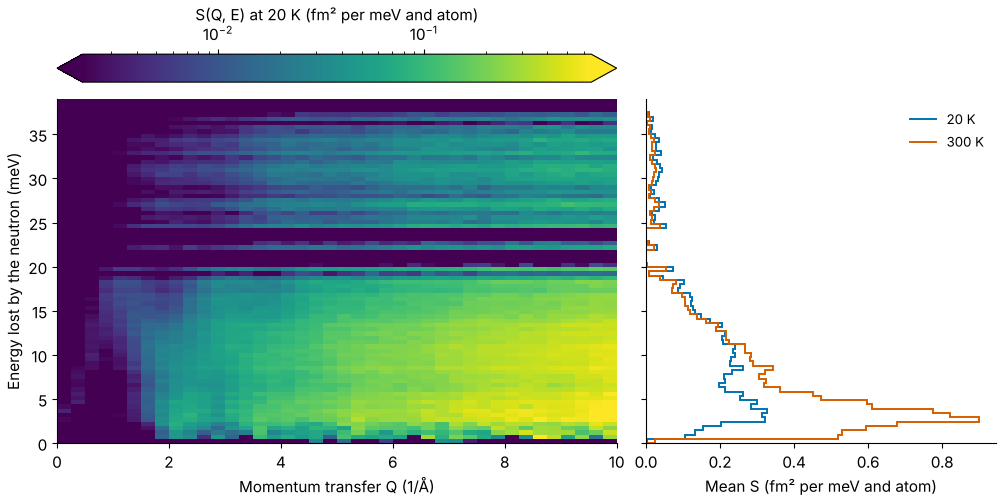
The coherent one-phonon scattering by a powder of S5 at 20 K (left, on a logarithmic scale), and its mean over Q from 2 to 10 1/Å at two temperatures (right). The speckle comes from sampling 100 vectors in each shell of Q.

These are the peaks of the mean spectrum at 20 K. A peak is a bin, 0.49 meV wide, that stands over three combined standard errors above the dip between it and any higher one. The search starts after the first bin that lies wholly above 0.1 THz, and at most the ten highest are listed.

| Energy (meV) | THz | S (fm² per meV and atom) | Standard error of S over ten batches of directions |
| --- | --- | --- | --- |
| 3.7 | 0.88 | 0.3261 | ±0.0033 |
| 8.5 | 2.06 | 0.2607 | ±0.0039 |
| 11.0 | 2.65 | 0.2404 | ±0.0022 |
| 13.4 | 3.24 | 0.2052 | ±0.0019 |
| 18.3 | 4.42 | 0.1031 | ±0.0011 |
| 19.7 | 4.77 | 0.0723 | ±0.0015 |
| 24.6 | 5.95 | 0.0542 | ±0.0010 |
| 27.0 | 6.53 | 0.0510 | ±0.0011 |
| 30.9 | 7.48 | 0.0438 | ±0.0007 |
| 32.9 | 7.95 | 0.0404 | ±0.0006 |

### Limits

As a test, six supercells were drawn from the harmonic phonons' own distribution of displacements, with zero-point motion. This is the rms force that the harmonic constants miss in them, as a share of the whole, at the first of 100, 300 and 600 K where it passes 40%. The test's supercell is smaller than the phonons', and has harmonic constants of its own. A large share need not shift an element's mean frequency much.

| T (K) | All atoms of S5 | Mg | Br | Ba |
| --- | --- | --- | --- | --- |
| 600 | 48% | 51% | 46% | 49% |

The bars cover the sampling alone. Incoherent scattering, absorption, scattering by several phonons and the modes' widths are left out, as is which Q and E an instrument can reach. In S5 48% of the rms force at 600 K isn't harmonic, so its values at that temperature and above are rough. No separate long-range electric term is added to the phonons, so the splitting of longitudinal from transverse optical modes is missing at Γ and rough near it.

## Powder patterns and thermal motion of polymorph S5

DFT here is VASP in r²SCAN+rVV10.

The phonons here are calculated in the learned interatomic potential that was used for the structure search.

A powder pattern is how a laboratory would recognise the phase. The lines' places follow from the cell by Bragg's law, λ = 2d sin θ, and their strengths from the structure factor F = Σ f·exp(−2π² g·U·g)·exp(2πi g·r), summed over the atoms. Here g is the reciprocal vector of length 1/d, r an atom's place, U its tensor of mean square displacements, and f its scattering strength. For X-rays f starts at the atomic number and falls with sin θ/λ, and for neutrons it's a fixed length, which doesn't grow with the atomic number. Both come from standard tables for neutral, natural atoms. The wavelength is set to λ = 1.5406 Å (copper Kα₁) throughout.

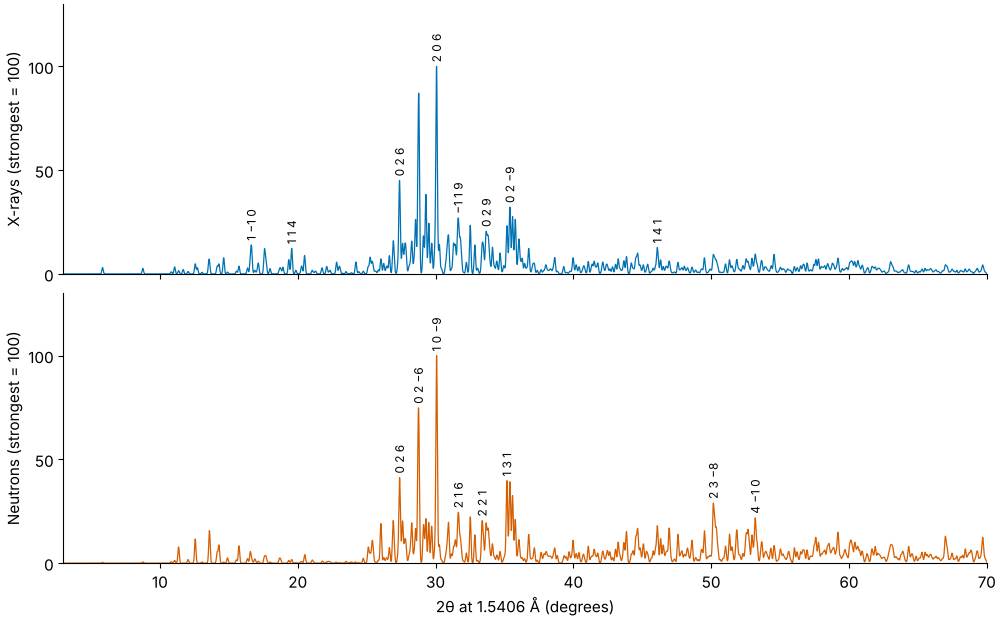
The calculated powder pattern of S5, for X-rays (top) and neutrons (bottom). Lines are given a full width of 0.12°, and some strong peaks are labelled, in the conventional cell of S5, by the reflection that adds the most at their top.

### Polymorph S5

DFT's static cell, in P1, has a = 7.021, b = 8.110 and c = 30.064 Å, with α = 87.2°, β = 86.8° and γ = 89.6°. The thermal strain comes from the learned potential's phonons in twelve strained cells. To first order it is the elastic compliance times Σ E·γ/V, where E is a mode's energy with its zero-point part, γ its Grüneisen tensor and V the volume. At 300 K that gives 0.53%, 0.83% and 0.93% along a, b and c. The cell then has a = 7.059, b = 8.177 and c = 30.344 Å, with α = 87.1°, β = 86.7° and γ = 89.5°, which is 2.3% larger in volume. The fractional coordinates are left as DFT's.

#### Thermal motion

An atom of mass m has U = Σ E·e·e*/(m·ω²), averaged over the mesh's wave vectors and summed over the branches, where E is a mode's energy with its zero-point part and e the atom's part of its eigenvector. These come from the learned potential's harmonic phonons, on a mesh of 12×10×2. A finite mesh misses a little of the longest waves' motion. At 300 K the distinct sites have the following, in Å², with B = 8π²U for the mean.

| Element and Wyckoff letter | x | y | z | Least U | Middle | Greatest | Mean U | B |
| --- | --- | --- | --- | --- | --- | --- | --- | --- |
| Mg a | 0.5337 | 0.8795 | 0.4477 | 0.0164 | 0.0200 | 0.0216 | 0.0193 | 1.52 |
| Mg a | 0.6176 | 0.6286 | 0.0061 | 0.0188 | 0.0202 | 0.0259 | 0.0216 | 1.71 |
| Mg a | 0.0583 | 0.4124 | 0.2790 | 0.0160 | 0.0197 | 0.0214 | 0.0190 | 1.50 |
| Mg a | 0.5778 | 0.9495 | 0.1113 | 0.0177 | 0.0194 | 0.0256 | 0.0209 | 1.65 |
| Mg a | 0.1339 | 0.4767 | 0.9534 | 0.0160 | 0.0224 | 0.0245 | 0.0210 | 1.65 |
| Mg a | 0.9539 | 0.6468 | 0.8399 | 0.0156 | 0.0188 | 0.0241 | 0.0195 | 1.54 |
| Mg a | 0.0106 | 0.3571 | 0.6188 | 0.0177 | 0.0192 | 0.0250 | 0.0206 | 1.63 |
| Mg a | 0.4693 | 0.1807 | 0.6697 | 0.0169 | 0.0186 | 0.0234 | 0.0196 | 1.55 |
| Br a | 0.7442 | 0.2406 | 0.2639 | 0.0161 | 0.0192 | 0.0209 | 0.0187 | 1.48 |
| Br a | 0.4222 | 0.6463 | 0.0850 | 0.0184 | 0.0210 | 0.0262 | 0.0219 | 1.73 |
| Br a | 0.1604 | 0.4134 | 0.1939 | 0.0162 | 0.0194 | 0.0370 | 0.0242 | 1.91 |
| Br a | 0.8501 | 0.7041 | 0.4620 | 0.0166 | 0.0191 | 0.0216 | 0.0191 | 1.51 |
| Br a | 0.8925 | 0.7690 | 0.1269 | 0.0152 | 0.0189 | 0.0212 | 0.0184 | 1.46 |
| Br a | 0.9514 | 0.5219 | 0.0310 | 0.0159 | 0.0191 | 0.0277 | 0.0209 | 1.65 |
| Br a | 0.2812 | 0.1326 | 0.1011 | 0.0164 | 0.0223 | 0.0254 | 0.0214 | 1.69 |
| Br a | 0.2265 | 0.1129 | 0.2947 | 0.0169 | 0.0183 | 0.0258 | 0.0204 | 1.61 |
| Br a | 0.2189 | 0.0518 | 0.4325 | 0.0162 | 0.0183 | 0.0199 | 0.0182 | 1.43 |
| Br a | 0.7670 | 0.2182 | 0.1254 | 0.0203 | 0.0218 | 0.0313 | 0.0245 | 1.93 |
| Br a | 0.7019 | 0.1687 | 0.4635 | 0.0179 | 0.0187 | 0.0255 | 0.0207 | 1.63 |
| Br a | 0.6363 | 0.9095 | 0.3626 | 0.0163 | 0.0183 | 0.0375 | 0.0241 | 1.90 |
| Br a | 0.3670 | 0.5869 | 0.4327 | 0.0169 | 0.0186 | 0.0268 | 0.0208 | 1.64 |
| Br a | 0.4724 | 0.8893 | 0.1953 | 0.0167 | 0.0184 | 0.0459 | 0.0270 | 2.13 |
| Br a | 0.9550 | 0.4111 | 0.3644 | 0.0160 | 0.0183 | 0.0370 | 0.0238 | 1.88 |
| Br a | 0.6644 | 0.9534 | 0.0202 | 0.0185 | 0.0218 | 0.0245 | 0.0216 | 1.70 |
| Br a | 0.3743 | 0.5759 | 0.2944 | 0.0166 | 0.0186 | 0.0205 | 0.0186 | 1.46 |
| Br a | 0.8883 | 0.7063 | 0.2634 | 0.0172 | 0.0197 | 0.0241 | 0.0204 | 1.61 |
| Br a | 0.0391 | 0.6636 | 0.7535 | 0.0166 | 0.0222 | 0.0305 | 0.0231 | 1.82 |
| Br a | 0.4304 | 0.8461 | 0.5342 | 0.0183 | 0.0189 | 0.0315 | 0.0229 | 1.81 |
| Br a | 0.6199 | 0.8939 | 0.6918 | 0.0160 | 0.0242 | 0.0323 | 0.0242 | 1.91 |
| Br a | 0.4593 | 0.3531 | 0.9836 | 0.0172 | 0.0236 | 0.0331 | 0.0246 | 1.95 |
| Br a | 0.1454 | 0.0560 | 0.6456 | 0.0179 | 0.0208 | 0.0290 | 0.0226 | 1.78 |
| Br a | 0.8517 | 0.6382 | 0.5966 | 0.0160 | 0.0246 | 0.0304 | 0.0237 | 1.87 |
| Br a | 0.6870 | 0.1710 | 0.5943 | 0.0142 | 0.0185 | 0.0220 | 0.0182 | 1.44 |
| Br a | 0.7661 | 0.3537 | 0.8264 | 0.0177 | 0.0223 | 0.0249 | 0.0216 | 1.71 |
| Br a | 0.8394 | 0.6425 | 0.9240 | 0.0134 | 0.0186 | 0.0588 | 0.0303 | 2.39 |
| Br a | 0.3313 | 0.4786 | 0.6446 | 0.0182 | 0.0204 | 0.0396 | 0.0261 | 2.06 |
| Br a | 0.3449 | 0.7617 | 0.9517 | 0.0170 | 0.0199 | 0.0224 | 0.0198 | 1.56 |
| Br a | 0.2620 | 0.4758 | 0.8617 | 0.0162 | 0.0197 | 0.0292 | 0.0217 | 1.71 |
| Br a | 0.0311 | 0.1745 | 0.9458 | 0.0174 | 0.0227 | 0.0393 | 0.0265 | 2.09 |
| Br a | 0.7863 | 0.3595 | 0.6940 | 0.0152 | 0.0184 | 0.0192 | 0.0176 | 1.39 |
| Br a | 0.1267 | 0.9337 | 0.8459 | 0.0169 | 0.0206 | 0.0412 | 0.0262 | 2.07 |
| Br a | 0.1330 | 0.3294 | 0.5358 | 0.0165 | 0.0220 | 0.0516 | 0.0300 | 2.37 |
| Br a | 0.6393 | 0.8356 | 0.8255 | 0.0153 | 0.0216 | 0.0224 | 0.0197 | 1.56 |
| Br a | 0.3504 | 0.2066 | 0.7542 | 0.0157 | 0.0214 | 0.0496 | 0.0289 | 2.28 |
| Ba a | 0.1080 | 0.9129 | 0.0334 | 0.0177 | 0.0216 | 0.0315 | 0.0236 | 1.87 |
| Ba a | 0.0860 | 0.7937 | 0.3605 | 0.0153 | 0.0181 | 0.0237 | 0.0190 | 1.50 |
| Ba a | 0.5086 | 0.2926 | 0.3651 | 0.0153 | 0.0183 | 0.0234 | 0.0190 | 1.50 |
| Ba a | 0.6132 | 0.5126 | 0.1896 | 0.0173 | 0.0250 | 0.0267 | 0.0230 | 1.82 |
| Ba a | 0.0358 | 0.0259 | 0.1973 | 0.0143 | 0.0188 | 0.0223 | 0.0185 | 1.46 |
| Ba a | 0.5656 | 0.4695 | 0.5290 | 0.0147 | 0.0202 | 0.0313 | 0.0220 | 1.74 |
| Ba a | 0.9875 | 0.9543 | 0.5335 | 0.0171 | 0.0199 | 0.0244 | 0.0204 | 1.61 |
| Ba a | 0.4614 | 0.1205 | 0.8931 | 0.0157 | 0.0184 | 0.0381 | 0.0241 | 1.90 |
| Ba a | 0.4912 | 0.5812 | 0.7558 | 0.0170 | 0.0253 | 0.0264 | 0.0229 | 1.81 |
| Ba a | 0.9259 | 0.0553 | 0.7555 | 0.0148 | 0.0201 | 0.0273 | 0.0207 | 1.64 |

| T (K) | Mean U of Mg | Mean U of Br | Mean U of Ba |
| --- | --- | --- | --- |
| 0 | 0.0040 | 0.0027 | 0.0021 |
| 100 | 0.0080 | 0.0080 | 0.0074 |
| 200 | 0.0139 | 0.0152 | 0.0143 |
| 300 | 0.0202 | 0.0226 | 0.0213 |
| 400 | 0.0266 | 0.0300 | 0.0284 |
| 600 | 0.0396 | 0.0449 | 0.0425 |
| 900 | 0.0592 | 0.0672 | 0.0637 |

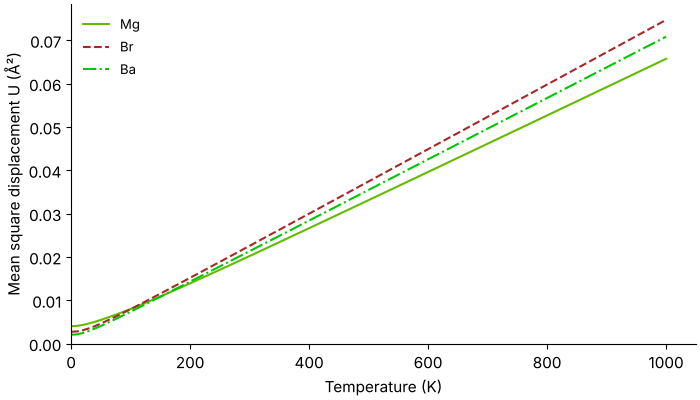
The harmonic mean square displacement along one direction in S5, averaged over directions and over each element's atoms. What remains at 0 K is zero-point motion.

#### The strongest X-ray line, worked through

For 0 2 −6, d = 3.0979 Å, so 2θ = 28.80° and sin θ/λ = 0.1614 per Å. Each element's sum is over its atoms in the calculated cell of 54, and holds their phases and thermal factors.

| Element | f (electrons) | Sum, real part | Imaginary part |
| --- | --- | --- | --- |
| Mg | 9.30 | 2.218 | 5.813 |
| Br | 29.54 | −7.120 | −20.113 |
| Ba | 47.10 | −1.892 | −4.649 |

Adding f times each sum gives |F| = 808.7 electrons. The line's strength is |F|² times the number of equivalent reflections, 2, times the Lorentz and polarisation factor (1 + cos²2θ)/(sin²θ·cos θ) = 29.5. Neutrons have the same form without the factor 1 + cos²2θ.

#### Lines

From 2θ = 3.1° to 70°, 763 distinct reflections reach 1% of the strongest for X-rays or for neutrons. These are the 150 strongest. Reflections that overlap are listed apart.

| h k l | d (Å) | 2θ (°) | Equivalents | X-ray F (electrons) | X-ray strength (strongest = 100) | Neutron F (fm) | Neutron strength (strongest = 100) |
| --- | --- | --- | --- | --- | --- | --- | --- |
| 0 1 −1 | 7.7860 | 11.36 | 2 | 50.7 | 2.7 | 24.4 | 12.9 |
| 0 1 −2 | 7.0393 | 12.56 | 2 | 96.8 | 8.0 | 32.7 | 19.0 |
| 0 1 3 | 6.5087 | 13.59 | 2 | 101.1 | 7.4 | 41.0 | 25.6 |
| 1 0 −2 | 6.2519 | 14.15 | 2 | 95.0 | 6.0 | 24.7 | 8.5 |
| 0 1 −3 | 6.1957 | 14.28 | 2 | 110.3 | 8.0 | 32.1 | 14.2 |
| 0 0 5 | 6.0510 | 14.63 | 2 | 145.4 | 13.2 | 7.9 | 0.8 |
| 1 0 −3 | 5.6268 | 15.74 | 2 | 108.9 | 6.4 | 34.8 | 13.8 |
| 1 1 0 | 5.3497 | 16.56 | 2 | 128.9 | 8.1 | 27.6 | 7.9 |
| 1 −1 0 | 5.3205 | 16.65 | 2 | 191.9 | 17.6 | 6.4 | 0.4 |
| 1 1 2 | 5.1695 | 17.14 | 2 | 139.3 | 8.8 | 12.5 | 1.5 |
| 0 0 6 | 5.0425 | 17.57 | 2 | 150.7 | 9.7 | 20.5 | 3.9 |
| 1 −1 2 | 5.0357 | 17.60 | 2 | 149.7 | 9.6 | 10.3 | 1.0 |
| 1 1 −3 | 4.5830 | 19.35 | 2 | 182.0 | 11.6 | 17.1 | 2.2 |
| 1 1 4 | 4.5344 | 19.56 | 2 | 246.2 | 20.8 | 19.9 | 2.9 |
| −1 1 4 | 4.3303 | 20.49 | 2 | 210.7 | 13.9 | 24.5 | 4.1 |
| 0 2 −2 | 3.8930 | 22.82 | 2 | 192.7 | 9.3 | 5.7 | 0.2 |
| 0 2 4 | 3.6710 | 24.22 | 2 | 204.2 | 9.2 | 7.6 | 0.3 |
| 1 2 0 | 3.5414 | 25.13 | 2 | 146.0 | 4.4 | 48.4 | 10.7 |
| 2 0 0 | 3.5234 | 25.26 | 2 | 185.3 | 6.9 | 18.6 | 1.6 |
| 1 2 2 | 3.5050 | 25.39 | 2 | 147.7 | 4.4 | 47.1 | 9.9 |
| 1 −2 2 | 3.4213 | 26.02 | 2 | 133.6 | 3.4 | 42.0 | 7.5 |
| 1 2 3 | 3.4198 | 26.04 | 2 | 206.9 | 8.1 | 74.1 | 23.5 |
| 1 2 −2 | 3.3940 | 26.24 | 2 | 206.7 | 8.0 | 29.7 | 3.7 |
| −1 2 3 | 3.3425 | 26.65 | 2 | 284.9 | 14.6 | 54.9 | 12.3 |
| 1 −2 3 | 3.3119 | 26.90 | 2 | 151.5 | 4.1 | 55.3 | 12.3 |
| 0 2 −5 | 3.3083 | 26.93 | 2 | 335.1 | 19.8 | 68.6 | 18.9 |
| 1 2 4 | 3.3004 | 26.99 | 2 | 217.5 | 8.3 | 52.4 | 11.0 |
| 1 0 −8 | 3.2554 | 27.37 | 2 | 142.4 | 3.5 | 45.0 | 7.9 |
| 0 2 6 | 3.2543 | 27.38 | 2 | 625.4 | 66.6 | 113.4 | 49.9 |
| 2 1 1 | 3.2483 | 27.44 | 2 | 222.2 | 8.4 | 62.8 | 15.2 |
| 2 −1 0 | 3.2286 | 27.61 | 2 | 374.9 | 23.5 | 91.6 | 32.1 |
| −1 2 4 | 3.2128 | 27.74 | 2 | 256.5 | 10.9 | 47.8 | 8.6 |
| 1 1 8 | 3.2060 | 27.80 | 2 | 296.1 | 14.4 | 53.6 | 10.8 |
| 2 1 −1 | 3.1986 | 27.87 | 2 | 248.7 | 10.1 | 43.1 | 7.0 |
| 0 1 9 | 3.1652 | 28.17 | 2 | 209.7 | 7.0 | 48.8 | 8.7 |
| 2 1 3 | 3.1537 | 28.27 | 2 | 401.6 | 25.6 | 92.2 | 31.0 |
| −2 1 2 | 3.1367 | 28.43 | 2 | 236.5 | 8.8 | 43.9 | 7.0 |
| 2 1 −2 | 3.1235 | 28.55 | 2 | 478.9 | 35.7 | 81.3 | 23.7 |
| 2 −1 3 | 3.1045 | 28.73 | 2 | 501.8 | 38.7 | 119.8 | 50.8 |
| 1 0 9 | 3.1041 | 28.74 | 2 | 396.8 | 24.2 | 81.3 | 23.4 |
| 1 −1 8 | 3.0979 | 28.80 | 2 | 258.3 | 10.2 | 49.6 | 8.7 |
| 0 2 −6 | 3.0979 | 28.80 | 2 | 808.7 | 100.0 | 137.0 | 66.2 |
| −1 2 5 | 3.0652 | 29.11 | 2 | 375.0 | 21.0 | 68.3 | 16.1 |
| 2 1 4 | 3.0613 | 29.15 | 2 | 278.5 | 11.6 | 67.7 | 15.8 |
| −2 1 3 | 3.0461 | 29.30 | 2 | 489.5 | 35.3 | 68.3 | 15.9 |
| 0 2 7 | 3.0456 | 29.30 | 2 | 444.9 | 29.2 | 74.7 | 19.0 |
| 1 −2 5 | 3.0261 | 29.49 | 2 | 359.7 | 18.8 | 73.4 | 18.1 |
| 2 1 −3 | 3.0227 | 29.53 | 2 | 354.8 | 18.2 | 54.6 | 10.0 |
| 2 −1 4 | 3.0051 | 29.71 | 2 | 292.9 | 12.3 | 73.9 | 18.2 |
| 1 2 6 | 3.0022 | 29.73 | 2 | 309.7 | 13.7 | 61.5 | 12.5 |
| 1 1 −8 | 2.9824 | 29.94 | 2 | 332.5 | 15.6 | 52.6 | 9.1 |
| 2 0 −5 | 2.9716 | 30.05 | 2 | 548.1 | 41.9 | 83.0 | 22.4 |
| 2 0 6 | 2.9693 | 30.07 | 2 | 686.4 | 65.7 | 100.0 | 32.5 |
| 1 0 −9 | 2.9686 | 30.08 | 2 | 608.6 | 51.6 | 175.4 | 100.0 |
| 1 2 −5 | 2.9642 | 30.12 | 2 | 420.9 | 24.6 | 83.8 | 22.7 |
| 1 1 9 | 2.9499 | 30.27 | 2 | 376.0 | 19.4 | 58.4 | 10.9 |
| 0 2 −7 | 2.8962 | 30.85 | 2 | 364.2 | 17.5 | 61.2 | 11.6 |
| 2 −1 5 | 2.8880 | 30.94 | 2 | 422.9 | 23.4 | 92.3 | 26.3 |
| 1 −2 6 | 2.8689 | 31.15 | 2 | 173.7 | 3.9 | 48.8 | 7.3 |
| 1 −1 9 | 2.8555 | 31.30 | 2 | 418.2 | 22.4 | 62.4 | 11.7 |
| 0 2 8 | 2.8469 | 31.40 | 2 | 315.2 | 12.6 | 48.3 | 7.0 |
| 1 2 7 | 2.8422 | 31.45 | 2 | 290.1 | 10.7 | 60.1 | 10.8 |
| −1 1 9 | 2.8285 | 31.61 | 2 | 496.4 | 30.9 | 89.9 | 23.9 |
| 2 1 6 | 2.8218 | 31.68 | 2 | 484.4 | 29.2 | 99.5 | 29.2 |
| 2 0 −6 | 2.8134 | 31.78 | 2 | 295.9 | 10.8 | 48.4 | 6.9 |
| 2 0 7 | 2.8111 | 31.81 | 2 | 259.5 | 8.3 | 39.9 | 4.7 |
| −2 1 5 | 2.8106 | 31.81 | 2 | 248.5 | 7.6 | 47.9 | 6.7 |
| 1 2 −6 | 2.8040 | 31.89 | 2 | 256.4 | 8.1 | 45.0 | 5.9 |
| 2 1 −5 | 2.7746 | 32.24 | 2 | 280.6 | 9.5 | 53.3 | 8.1 |
| 1 1 −9 | 2.7530 | 32.50 | 2 | 274.5 | 8.9 | 38.7 | 4.2 |
| −1 2 7 | 2.7514 | 32.52 | 2 | 313.4 | 11.6 | 64.3 | 11.6 |
| 0 0 11 | 2.7505 | 32.53 | 2 | 413.9 | 20.2 | 88.2 | 21.8 |
| 1 1 10 | 2.7244 | 32.85 | 2 | 323.9 | 12.1 | 55.1 | 8.4 |
| 1 0 −10 | 2.7240 | 32.85 | 2 | 304.8 | 10.7 | 69.5 | 13.3 |
| 2 2 1 | 2.6825 | 33.38 | 2 | 370.4 | 15.3 | 95.6 | 24.4 |
| 2 2 0 | 2.6749 | 33.47 | 2 | 397.2 | 17.4 | 73.3 | 14.3 |
| 0 2 9 | 2.6618 | 33.64 | 2 | 359.5 | 14.1 | 51.5 | 7.0 |
| 2 −2 0 | 2.6602 | 33.66 | 2 | 275.4 | 8.3 | 77.9 | 16.0 |
| 2 0 −7 | 2.6573 | 33.70 | 2 | 287.4 | 9.0 | 44.5 | 5.2 |
| 2 −2 1 | 2.6525 | 33.77 | 2 | 360.1 | 14.1 | 66.0 | 11.4 |
| −2 2 1 | 2.6476 | 33.83 | 2 | 266.4 | 7.7 | 61.1 | 9.8 |
| 2 2 −1 | 2.6468 | 33.84 | 2 | 293.7 | 9.3 | 53.5 | 7.5 |
| 2 1 −6 | 2.6408 | 33.92 | 2 | 267.8 | 7.7 | 53.4 | 7.4 |
| 2 −2 2 | 2.6248 | 34.13 | 2 | 434.3 | 20.0 | 71.7 | 13.2 |
| 2 2 4 | 2.5848 | 34.68 | 2 | 398.4 | 16.3 | 60.3 | 9.1 |
| 1 3 1 | 2.5494 | 35.17 | 2 | 572.9 | 32.6 | 152.8 | 56.7 |
| −2 1 7 | 2.5470 | 35.21 | 2 | 224.8 | 5.0 | 54.4 | 7.2 |
| 1 3 2 | 2.5370 | 35.35 | 2 | 229.7 | 5.2 | 59.5 | 8.5 |
| 1 −3 0 | 2.5345 | 35.39 | 2 | 465.5 | 21.2 | 119.6 | 34.3 |
| 0 2 −9 | 2.5334 | 35.40 | 2 | 466.7 | 21.3 | 75.4 | 13.6 |
| −1 3 1 | 2.5311 | 35.44 | 2 | 233.2 | 5.3 | 65.3 | 10.2 |
| 0 0 12 | 2.5213 | 35.58 | 2 | 628.7 | 38.3 | 135.5 | 43.7 |
| 2 −2 4 | 2.5179 | 35.63 | 2 | 255.6 | 6.3 | 54.5 | 7.0 |
| 1 3 3 | 2.5073 | 35.78 | 2 | 571.5 | 31.2 | 108.9 | 27.9 |
| 1 −3 2 | 2.4890 | 36.06 | 2 | 489.9 | 22.6 | 80.9 | 15.2 |
| 1 3 −2 | 2.4813 | 36.17 | 2 | 303.5 | 8.6 | 39.3 | 3.6 |
| −1 3 3 | 2.4734 | 36.29 | 2 | 363.5 | 12.3 | 42.2 | 4.1 |
| 1 3 4 | 2.4621 | 36.46 | 2 | 299.4 | 8.2 | 35.6 | 2.9 |
| 1 −3 3 | 2.4429 | 36.76 | 2 | 420.0 | 15.9 | 80.0 | 14.3 |
| −2 1 8 | 2.4168 | 37.17 | 2 | 285.2 | 7.2 | 70.7 | 11.0 |
| 1 2 10 | 2.3874 | 37.65 | 2 | 178.2 | 2.7 | 57.4 | 7.1 |
| 0 0 13 | 2.3273 | 38.66 | 2 | 384.0 | 11.9 | 71.2 | 10.4 |
| −1 1 12 | 2.2692 | 39.69 | 2 | 44.2 | 0.1 | 63.8 | 7.9 |
| 2 1 −9 | 2.2530 | 39.99 | 2 | 328.5 | 8.1 | 73.1 | 10.3 |
| 0 2 12 | 2.1952 | 41.08 | 2 | 364.0 | 9.3 | 82.7 | 12.5 |
| 3 −1 6 | 2.0902 | 43.25 | 2 | 439.3 | 12.1 | 99.3 | 16.5 |
| 3 1 −5 | 2.0713 | 43.66 | 2 | 411.5 | 10.4 | 96.4 | 15.3 |
| 3 1 7 | 2.0627 | 43.86 | 2 | 431.7 | 11.3 | 109.1 | 19.4 |
| 1 0 −14 | 2.0337 | 44.52 | 2 | 294.3 | 5.1 | 77.4 | 9.5 |
| −3 1 6 | 2.0270 | 44.67 | 2 | 470.0 | 12.9 | 118.6 | 22.2 |
| 2 −1 12 | 2.0194 | 44.85 | 2 | 262.3 | 4.0 | 68.4 | 7.4 |
| 3 2 4 | 2.0087 | 45.10 | 2 | 191.4 | 2.1 | 67.2 | 7.0 |
| 3 −2 3 | 2.0008 | 45.29 | 2 | 123.7 | 0.9 | 67.9 | 7.1 |
| 1 4 1 | 1.9679 | 46.09 | 2 | 497.2 | 13.5 | 124.3 | 23.2 |
| −1 4 1 | 1.9580 | 46.33 | 2 | 392.7 | 8.3 | 99.0 | 14.5 |
| 1 −4 2 | 1.9338 | 46.95 | 2 | 364.5 | 6.9 | 118.3 | 20.3 |
| 2 2 12 | 1.9091 | 47.59 | 2 | 310.9 | 4.9 | 82.6 | 9.7 |
| 3 −1 9 | 1.9089 | 47.60 | 2 | 188.3 | 1.8 | 73.7 | 7.7 |
| 0 3 12 | 1.8980 | 47.89 | 2 | 285.9 | 4.1 | 77.4 | 8.4 |
| 0 2 −14 | 1.8715 | 48.61 | 2 | 127.8 | 0.8 | 73.7 | 7.4 |
| 2 2 −11 | 1.8482 | 49.26 | 2 | 246.0 | 2.8 | 73.8 | 7.3 |
| 1 −3 11 | 1.8399 | 49.50 | 2 | 330.7 | 5.1 | 72.8 | 7.0 |
| 2 −2 12 | 1.8397 | 49.51 | 2 | 383.1 | 6.8 | 104.1 | 14.4 |
| −3 1 9 | 1.8375 | 49.57 | 2 | 201.9 | 1.9 | 72.4 | 6.9 |
| 2 3 −8 | 1.8177 | 50.15 | 2 | 548.3 | 13.5 | 180.3 | 42.2 |
| −2 3 9 | 1.8142 | 50.25 | 2 | 458.9 | 9.4 | 145.0 | 27.2 |
| 1 2 15 | 1.8100 | 50.37 | 2 | 407.7 | 7.4 | 126.1 | 20.5 |
| 1 3 13 | 1.7782 | 51.34 | 2 | 421.7 | 7.6 | 122.0 | 18.6 |
| −1 2 15 | 1.7618 | 51.85 | 2 | 400.3 | 6.7 | 97.5 | 11.7 |
| 0 4 −8 | 1.7598 | 51.92 | 2 | 176.4 | 1.3 | 76.9 | 7.3 |
| 2 1 −14 | 1.7406 | 52.53 | 2 | 392.3 | 6.2 | 80.4 | 7.8 |
| 1 −2 15 | 1.7396 | 52.57 | 2 | 291.8 | 3.4 | 100.5 | 12.1 |
| 2 −1 15 | 1.7363 | 52.67 | 2 | 454.7 | 8.3 | 133.7 | 21.4 |
| 0 4 10 | 1.7332 | 52.77 | 2 | 204.4 | 1.7 | 85.5 | 8.7 |
| 4 1 1 | 1.7278 | 52.95 | 2 | 529.6 | 11.1 | 123.6 | 18.1 |
| 4 −1 0 | 1.7201 | 53.21 | 2 | 427.1 | 7.2 | 105.3 | 13.1 |
| −3 2 9 | 1.7199 | 53.22 | 2 | 269.7 | 2.9 | 93.6 | 10.3 |
| −1 4 9 | 1.7162 | 53.34 | 2 | 358.0 | 5.0 | 104.2 | 12.7 |
| 4 1 4 | 1.7058 | 53.69 | 2 | 331.1 | 4.2 | 86.8 | 8.8 |
| 2 1 16 | 1.6877 | 54.31 | 2 | 226.3 | 1.9 | 79.8 | 7.3 |
| 0 0 18 | 1.6808 | 54.55 | 2 | 506.4 | 9.5 | 84.3 | 8.1 |
| 2 −2 15 | 1.6155 | 56.96 | 2 | 442.2 | 6.6 | 82.7 | 7.2 |
| 2 2 16 | 1.6030 | 57.44 | 2 | 432.0 | 6.2 | 95.7 | 9.6 |
| 1 3 −14 | 1.5946 | 57.77 | 2 | 420.7 | 5.8 | 87.0 | 7.8 |
| 3 1 15 | 1.5596 | 59.20 | 2 | 461.5 | 6.6 | 117.8 | 13.8 |
| 4 1 −8 | 1.5306 | 60.43 | 2 | 355.7 | 3.7 | 94.3 | 8.6 |
| −3 4 3 | 1.5192 | 60.93 | 2 | 410.5 | 4.9 | 86.8 | 7.2 |
| 0 4 −13 | 1.4978 | 61.90 | 2 | 336.9 | 3.2 | 92.2 | 7.9 |
| 1 0 −21 | 1.3959 | 66.99 | 2 | 262.4 | 1.6 | 112.6 | 10.6 |
| 3 5 2 | 1.3480 | 69.70 | 2 | 500.5 | 5.4 | 141.5 | 15.8 |

### Limits

As a test, six supercells were drawn from the harmonic phonons' own distribution of displacements, with zero-point motion. This is the rms force that the harmonic constants miss in them, as a share of the whole, at the first of 100, 300 and 600 K where it passes 40%. The test's supercell is smaller than the phonons', and has harmonic constants of its own. A large share need not shift an element's mean frequency much.

| T (K) | All atoms of S5 | Mg | Br | Ba |
| --- | --- | --- | --- | --- |
| 600 | 48% | 51% | 46% | 49% |

Texture, absorption, anomalous scattering and diffuse scattering are left out. In S5 48% of the rms force at 600 K isn't harmonic, so its values at that temperature and above are rough. No separate long-range electric term is added to the phonons, so the splitting of longitudinal from transverse optical modes is missing at Γ and rough near it.

## Local structure and the atoms' vibrations of polymorph S5

The phonons here are calculated in the learned interatomic potential that was used for the structure search.

Total scattering and X-ray absorption fine structure see distances between atoms, blurred by vibration. Neighbours tend to move together, so the blur is less than their separate motions would give. For two atoms joined by the unit vector d, the mean square relative displacement is σ² = d·U₁·d + d·U₂·d − 2⟨(d·u₁)(d·u₂)⟩, where U is an atom's own mean square displacement and the last term is summed over all the phonons with their phases.

### Polymorph S5

The phonons are the learned potential's, from a supercell of 1296 atoms and a mesh of 12×10×2 wave vectors. Distances are those of its static structure, with no thermal expansion.

#### Near contacts

Each row is a set of contacts that symmetry makes equal, in the first shell of its two elements. Two elements are listed if their shortest distance is within 1.25 times the larger of their nearest-neighbour distances. A shell ends at the widest gap in their distances that begins within 1.35 times the shortest. σ² is in Å². The last column is the share of the two atoms' separate motion at 300 K that their moving together removes.

| Pair | Length (Å) | In the primitive cell | σ² at 20 K | σ² at 100 K | σ² at 200 K | σ² at 300 K | σ² at 450 K | σ² at 600 K | Correlation |
| --- | --- | --- | --- | --- | --- | --- | --- | --- | --- |
| Mg–Br | 2.562 | 1 | 0.0036 | 0.0041 | 0.0056 | 0.0076 | 0.0108 | 0.0141 | 79% |
| Mg–Br | 2.573 | 1 | 0.0038 | 0.0043 | 0.0060 | 0.0082 | 0.0117 | 0.0153 | 80% |
| Mg–Br | 2.592 | 1 | 0.0039 | 0.0045 | 0.0063 | 0.0086 | 0.0124 | 0.0162 | 78% |
| Mg–Br | 2.595 | 1 | 0.0039 | 0.0047 | 0.0069 | 0.0095 | 0.0137 | 0.0180 | 69% |
| Mg–Br | 2.604 | 1 | 0.0038 | 0.0044 | 0.0063 | 0.0086 | 0.0124 | 0.0162 | 74% |
| Mg–Br | 2.604 | 1 | 0.0040 | 0.0046 | 0.0065 | 0.0090 | 0.0128 | 0.0169 | 76% |
| Mg–Br | 2.604 | 1 | 0.0039 | 0.0045 | 0.0064 | 0.0087 | 0.0125 | 0.0163 | 77% |
| Mg–Br | 2.606 | 1 | 0.0039 | 0.0045 | 0.0064 | 0.0088 | 0.0126 | 0.0166 | 75% |
| Mg–Br | 2.606 | 1 | 0.0040 | 0.0046 | 0.0067 | 0.0092 | 0.0132 | 0.0173 | 76% |
| Mg–Br | 2.610 | 1 | 0.0043 | 0.0049 | 0.0071 | 0.0098 | 0.0141 | 0.0185 | 79% |
| Mg–Br | 2.615 | 1 | 0.0039 | 0.0046 | 0.0066 | 0.0090 | 0.0130 | 0.0170 | 73% |
| Mg–Br | 2.616 | 1 | 0.0040 | 0.0048 | 0.0070 | 0.0096 | 0.0139 | 0.0182 | 75% |
| Mg–Br | 2.617 | 1 | 0.0039 | 0.0047 | 0.0067 | 0.0093 | 0.0134 | 0.0175 | 72% |
| Mg–Br | 2.622 | 1 | 0.0041 | 0.0049 | 0.0071 | 0.0098 | 0.0141 | 0.0185 | 75% |
| Mg–Br | 2.624 | 1 | 0.0044 | 0.0051 | 0.0074 | 0.0103 | 0.0148 | 0.0195 | 75% |
| Mg–Br | 2.627 | 1 | 0.0043 | 0.0052 | 0.0078 | 0.0109 | 0.0158 | 0.0207 | 76% |
| Mg–Br | 2.630 | 1 | 0.0044 | 0.0051 | 0.0075 | 0.0103 | 0.0149 | 0.0196 | 72% |
| Mg–Br | 2.636 | 1 | 0.0042 | 0.0051 | 0.0075 | 0.0105 | 0.0151 | 0.0199 | 73% |
| Mg–Br | 2.637 | 1 | 0.0044 | 0.0052 | 0.0076 | 0.0106 | 0.0153 | 0.0201 | 73% |
| Mg–Br | 2.641 | 1 | 0.0046 | 0.0055 | 0.0082 | 0.0114 | 0.0166 | 0.0218 | 74% |
| Mg–Br | 2.646 | 1 | 0.0042 | 0.0050 | 0.0074 | 0.0103 | 0.0148 | 0.0195 | 71% |
| Mg–Br | 2.647 | 1 | 0.0042 | 0.0051 | 0.0076 | 0.0106 | 0.0153 | 0.0201 | 72% |
| Mg–Br | 2.647 | 1 | 0.0044 | 0.0053 | 0.0079 | 0.0111 | 0.0160 | 0.0211 | 69% |
| Mg–Br | 2.655 | 1 | 0.0043 | 0.0052 | 0.0077 | 0.0107 | 0.0155 | 0.0203 | 71% |
| Mg–Br | 2.656 | 1 | 0.0043 | 0.0054 | 0.0082 | 0.0114 | 0.0165 | 0.0217 | 65% |
| Mg–Br | 2.661 | 1 | 0.0043 | 0.0053 | 0.0079 | 0.0110 | 0.0160 | 0.0210 | 69% |
| Mg–Br | 2.661 | 1 | 0.0043 | 0.0054 | 0.0082 | 0.0115 | 0.0167 | 0.0220 | 71% |
| Mg–Br | 2.670 | 1 | 0.0050 | 0.0064 | 0.0099 | 0.0140 | 0.0205 | 0.0270 | 66% |
| Mg–Br | 2.672 | 1 | 0.0044 | 0.0056 | 0.0086 | 0.0120 | 0.0175 | 0.0230 | 64% |
| Mg–Br | 2.676 | 1 | 0.0045 | 0.0055 | 0.0084 | 0.0117 | 0.0170 | 0.0223 | 68% |
| Mg–Br | 2.676 | 1 | 0.0045 | 0.0057 | 0.0087 | 0.0123 | 0.0178 | 0.0235 | 70% |
| Mg–Br | 2.680 | 1 | 0.0047 | 0.0058 | 0.0089 | 0.0125 | 0.0181 | 0.0239 | 68% |
| Mg–Br | 2.682 | 1 | 0.0044 | 0.0057 | 0.0088 | 0.0123 | 0.0178 | 0.0235 | 67% |
| Mg–Br | 2.696 | 1 | 0.0049 | 0.0062 | 0.0095 | 0.0135 | 0.0196 | 0.0258 | 66% |
| Mg–Br | 2.706 | 1 | 0.0047 | 0.0063 | 0.0098 | 0.0139 | 0.0203 | 0.0268 | 67% |
| Mg–Br | 2.707 | 1 | 0.0049 | 0.0065 | 0.0103 | 0.0146 | 0.0214 | 0.0282 | 66% |
| Mg–Br | 2.710 | 1 | 0.0050 | 0.0064 | 0.0100 | 0.0142 | 0.0207 | 0.0273 | 64% |
| Mg–Br | 2.711 | 1 | 0.0049 | 0.0064 | 0.0100 | 0.0142 | 0.0207 | 0.0273 | 61% |
| Mg–Br | 2.715 | 1 | 0.0050 | 0.0064 | 0.0100 | 0.0142 | 0.0207 | 0.0274 | 63% |
| Mg–Br | 2.749 | 1 | 0.0053 | 0.0075 | 0.0123 | 0.0177 | 0.0259 | 0.0342 | 60% |
| Mg–Br | 2.755 | 1 | 0.0053 | 0.0076 | 0.0124 | 0.0177 | 0.0260 | 0.0344 | 53% |
| Mg–Br | 2.755 | 1 | 0.0054 | 0.0079 | 0.0131 | 0.0188 | 0.0277 | 0.0366 | 54% |
| Mg–Br | 2.773 | 1 | 0.0060 | 0.0090 | 0.0152 | 0.0219 | 0.0322 | 0.0427 | 48% |
| Mg–Br | 2.805 | 1 | 0.0059 | 0.0088 | 0.0148 | 0.0213 | 0.0313 | 0.0415 | 46% |
| Mg–Br | 2.825 | 1 | 0.0062 | 0.0097 | 0.0166 | 0.0240 | 0.0354 | 0.0469 | 34% |
| Mg–Br | 2.849 | 1 | 0.0069 | 0.0116 | 0.0203 | 0.0296 | 0.0439 | 0.0582 | 29% |
| Mg–Br | 2.859 | 1 | 0.0068 | 0.0120 | 0.0211 | 0.0307 | 0.0455 | 0.0604 | 37% |
| Mg–Br | 2.880 | 1 | 0.0069 | 0.0119 | 0.0209 | 0.0305 | 0.0452 | 0.0600 | 32% |
| Ba–Br | 3.066 | 1 | 0.0023 | 0.0030 | 0.0049 | 0.0070 | 0.0103 | 0.0136 | 85% |
| Ba–Br | 3.158 | 1 | 0.0027 | 0.0040 | 0.0068 | 0.0099 | 0.0147 | 0.0194 | 78% |
| Ba–Br | 3.166 | 1 | 0.0026 | 0.0037 | 0.0063 | 0.0091 | 0.0134 | 0.0178 | 78% |
| Ba–Br | 3.172 | 1 | 0.0026 | 0.0037 | 0.0063 | 0.0091 | 0.0134 | 0.0177 | 72% |
| Ba–Br | 3.181 | 1 | 0.0026 | 0.0038 | 0.0064 | 0.0093 | 0.0137 | 0.0182 | 73% |
| Ba–Br | 3.187 | 1 | 0.0027 | 0.0041 | 0.0070 | 0.0102 | 0.0150 | 0.0200 | 74% |
| Ba–Br | 3.189 | 1 | 0.0027 | 0.0042 | 0.0073 | 0.0106 | 0.0157 | 0.0209 | 73% |
| Ba–Br | 3.195 | 1 | 0.0028 | 0.0043 | 0.0075 | 0.0110 | 0.0162 | 0.0215 | 73% |
| Ba–Br | 3.197 | 1 | 0.0028 | 0.0044 | 0.0076 | 0.0110 | 0.0163 | 0.0217 | 71% |
| Ba–Br | 3.201 | 1 | 0.0028 | 0.0042 | 0.0073 | 0.0107 | 0.0158 | 0.0210 | 74% |
| Ba–Br | 3.202 | 1 | 0.0028 | 0.0043 | 0.0075 | 0.0110 | 0.0163 | 0.0216 | 73% |
| Ba–Br | 3.207 | 1 | 0.0031 | 0.0056 | 0.0101 | 0.0149 | 0.0221 | 0.0294 | 67% |
| Ba–Br | 3.210 | 1 | 0.0028 | 0.0042 | 0.0073 | 0.0106 | 0.0156 | 0.0207 | 69% |
| Ba–Br | 3.211 | 1 | 0.0028 | 0.0043 | 0.0074 | 0.0108 | 0.0160 | 0.0213 | 73% |
| Ba–Br | 3.211 | 1 | 0.0030 | 0.0047 | 0.0083 | 0.0121 | 0.0179 | 0.0238 | 74% |
| Ba–Br | 3.212 | 1 | 0.0029 | 0.0044 | 0.0076 | 0.0111 | 0.0165 | 0.0219 | 70% |
| Ba–Br | 3.212 | 1 | 0.0029 | 0.0046 | 0.0081 | 0.0118 | 0.0175 | 0.0233 | 72% |
| Ba–Br | 3.217 | 1 | 0.0029 | 0.0045 | 0.0078 | 0.0113 | 0.0168 | 0.0223 | 69% |
| Ba–Br | 3.217 | 1 | 0.0029 | 0.0045 | 0.0080 | 0.0116 | 0.0172 | 0.0228 | 69% |
| Ba–Br | 3.217 | 1 | 0.0028 | 0.0044 | 0.0077 | 0.0112 | 0.0166 | 0.0221 | 68% |
| Ba–Br | 3.218 | 1 | 0.0029 | 0.0045 | 0.0079 | 0.0115 | 0.0171 | 0.0227 | 74% |
| Ba–Br | 3.221 | 1 | 0.0030 | 0.0049 | 0.0086 | 0.0125 | 0.0186 | 0.0247 | 76% |
| Ba–Br | 3.228 | 1 | 0.0028 | 0.0043 | 0.0074 | 0.0108 | 0.0159 | 0.0211 | 67% |
| Ba–Br | 3.230 | 1 | 0.0031 | 0.0051 | 0.0091 | 0.0133 | 0.0197 | 0.0261 | 75% |
| Ba–Br | 3.231 | 1 | 0.0030 | 0.0050 | 0.0088 | 0.0129 | 0.0191 | 0.0254 | 71% |
| Ba–Br | 3.242 | 1 | 0.0029 | 0.0045 | 0.0079 | 0.0116 | 0.0171 | 0.0227 | 67% |
| Ba–Br | 3.243 | 1 | 0.0030 | 0.0048 | 0.0084 | 0.0123 | 0.0183 | 0.0243 | 68% |
| Ba–Br | 3.254 | 1 | 0.0029 | 0.0047 | 0.0083 | 0.0121 | 0.0180 | 0.0238 | 65% |
| Ba–Br | 3.258 | 1 | 0.0033 | 0.0057 | 0.0103 | 0.0151 | 0.0225 | 0.0298 | 72% |
| Ba–Br | 3.258 | 1 | 0.0032 | 0.0052 | 0.0093 | 0.0136 | 0.0202 | 0.0268 | 69% |
| Ba–Br | 3.259 | 1 | 0.0031 | 0.0051 | 0.0090 | 0.0132 | 0.0196 | 0.0260 | 69% |
| Ba–Br | 3.262 | 1 | 0.0032 | 0.0052 | 0.0093 | 0.0136 | 0.0202 | 0.0269 | 67% |
| Ba–Br | 3.263 | 1 | 0.0033 | 0.0056 | 0.0101 | 0.0149 | 0.0221 | 0.0293 | 70% |
| Ba–Br | 3.265 | 1 | 0.0033 | 0.0058 | 0.0104 | 0.0152 | 0.0226 | 0.0301 | 69% |
| Ba–Br | 3.266 | 1 | 0.0031 | 0.0054 | 0.0096 | 0.0141 | 0.0209 | 0.0277 | 63% |
| Ba–Br | 3.268 | 1 | 0.0033 | 0.0058 | 0.0104 | 0.0152 | 0.0226 | 0.0301 | 69% |
| Ba–Br | 3.270 | 1 | 0.0033 | 0.0055 | 0.0098 | 0.0144 | 0.0214 | 0.0285 | 68% |
| Ba–Br | 3.276 | 1 | 0.0031 | 0.0053 | 0.0096 | 0.0140 | 0.0208 | 0.0276 | 66% |
| Ba–Br | 3.281 | 1 | 0.0032 | 0.0052 | 0.0093 | 0.0137 | 0.0203 | 0.0269 | 64% |
| Ba–Br | 3.284 | 1 | 0.0032 | 0.0055 | 0.0098 | 0.0143 | 0.0213 | 0.0283 | 64% |
| Ba–Br | 3.287 | 1 | 0.0032 | 0.0056 | 0.0101 | 0.0148 | 0.0219 | 0.0291 | 64% |
| Ba–Br | 3.287 | 1 | 0.0034 | 0.0061 | 0.0111 | 0.0163 | 0.0242 | 0.0322 | 62% |
| Ba–Br | 3.294 | 1 | 0.0034 | 0.0060 | 0.0108 | 0.0158 | 0.0235 | 0.0312 | 66% |
| Ba–Br | 3.296 | 1 | 0.0032 | 0.0054 | 0.0097 | 0.0143 | 0.0212 | 0.0281 | 65% |
| Ba–Br | 3.302 | 1 | 0.0033 | 0.0057 | 0.0102 | 0.0149 | 0.0222 | 0.0295 | 61% |
| Ba–Br | 3.302 | 1 | 0.0033 | 0.0056 | 0.0102 | 0.0149 | 0.0221 | 0.0294 | 63% |
| Ba–Br | 3.305 | 1 | 0.0033 | 0.0057 | 0.0103 | 0.0151 | 0.0224 | 0.0297 | 62% |
| Ba–Br | 3.310 | 1 | 0.0032 | 0.0054 | 0.0097 | 0.0142 | 0.0211 | 0.0280 | 58% |
| Ba–Br | 3.322 | 1 | 0.0037 | 0.0070 | 0.0129 | 0.0190 | 0.0282 | 0.0375 | 55% |
| Ba–Br | 3.322 | 1 | 0.0033 | 0.0059 | 0.0106 | 0.0156 | 0.0232 | 0.0309 | 53% |
| Ba–Br | 3.331 | 1 | 0.0036 | 0.0066 | 0.0121 | 0.0178 | 0.0265 | 0.0352 | 69% |
| Ba–Br | 3.340 | 1 | 0.0034 | 0.0060 | 0.0109 | 0.0160 | 0.0238 | 0.0316 | 57% |
| Ba–Br | 3.340 | 1 | 0.0037 | 0.0072 | 0.0132 | 0.0194 | 0.0289 | 0.0384 | 63% |
| Ba–Br | 3.342 | 1 | 0.0037 | 0.0070 | 0.0128 | 0.0189 | 0.0281 | 0.0374 | 53% |
| Ba–Br | 3.353 | 1 | 0.0036 | 0.0065 | 0.0119 | 0.0175 | 0.0261 | 0.0347 | 53% |
| Ba–Br | 3.355 | 1 | 0.0036 | 0.0067 | 0.0123 | 0.0181 | 0.0270 | 0.0358 | 52% |
| Ba–Br | 3.357 | 1 | 0.0036 | 0.0066 | 0.0121 | 0.0179 | 0.0266 | 0.0354 | 50% |
| Ba–Br | 3.369 | 1 | 0.0038 | 0.0075 | 0.0139 | 0.0205 | 0.0305 | 0.0405 | 56% |
| Ba–Br | 3.375 | 1 | 0.0036 | 0.0067 | 0.0122 | 0.0179 | 0.0267 | 0.0354 | 47% |
| Ba–Br | 3.381 | 1 | 0.0037 | 0.0070 | 0.0128 | 0.0188 | 0.0280 | 0.0372 | 49% |
| Ba–Br | 3.388 | 1 | 0.0039 | 0.0077 | 0.0143 | 0.0211 | 0.0315 | 0.0419 | 48% |
| Ba–Br | 3.390 | 1 | 0.0039 | 0.0076 | 0.0140 | 0.0207 | 0.0308 | 0.0410 | 42% |
| Ba–Br | 3.396 | 1 | 0.0040 | 0.0079 | 0.0146 | 0.0216 | 0.0321 | 0.0427 | 55% |
| Ba–Br | 3.396 | 1 | 0.0038 | 0.0076 | 0.0140 | 0.0207 | 0.0308 | 0.0409 | 49% |
| Ba–Br | 3.398 | 1 | 0.0038 | 0.0076 | 0.0141 | 0.0208 | 0.0310 | 0.0413 | 43% |
| Ba–Br | 3.400 | 1 | 0.0039 | 0.0078 | 0.0144 | 0.0212 | 0.0316 | 0.0421 | 43% |
| Ba–Br | 3.408 | 1 | 0.0038 | 0.0074 | 0.0137 | 0.0203 | 0.0302 | 0.0401 | 42% |
| Ba–Br | 3.412 | 1 | 0.0038 | 0.0077 | 0.0142 | 0.0210 | 0.0313 | 0.0416 | 43% |
| Ba–Br | 3.422 | 1 | 0.0042 | 0.0088 | 0.0165 | 0.0245 | 0.0365 | 0.0485 | 50% |
| Ba–Br | 3.430 | 1 | 0.0043 | 0.0091 | 0.0171 | 0.0253 | 0.0378 | 0.0503 | 49% |
| Ba–Br | 3.446 | 1 | 0.0044 | 0.0096 | 0.0180 | 0.0267 | 0.0398 | 0.0530 | 41% |
| Ba–Br | 3.517 | 1 | 0.0048 | 0.0114 | 0.0216 | 0.0321 | 0.0479 | 0.0638 | 26% |
| Ba–Br | 3.523 | 1 | 0.0051 | 0.0124 | 0.0236 | 0.0351 | 0.0524 | 0.0698 | 21% |
| Ba–Br | 3.526 | 1 | 0.0053 | 0.0133 | 0.0254 | 0.0378 | 0.0564 | 0.0751 | 26% |
| Ba–Br | 3.585 | 1 | 0.0050 | 0.0122 | 0.0232 | 0.0345 | 0.0516 | 0.0687 | 20% |
| Ba–Br | 3.700 | 1 | 0.0067 | 0.0200 | 0.0388 | 0.0578 | 0.0865 | 0.1153 | 2% |
| Ba–Br | 3.722 | 1 | 0.0058 | 0.0159 | 0.0306 | 0.0456 | 0.0681 | 0.0907 | 6% |
| Ba–Br | 3.726 | 1 | 0.0080 | 0.0252 | 0.0493 | 0.0736 | 0.1102 | 0.1468 | −12% |

Where a shell is narrow, a measurement sees its thermal σ² and the static variance of its lengths added together. By kind, and split at any gap of over 0.2 Å, these are:

| Pair | Contacts in the primitive cell | Mean length (Å) | Static variance (Å²) | Thermal σ² at 20 K (Å²) | At 300 K | Range of lengths (Å) | Range of σ² at 300 K |
| --- | --- | --- | --- | --- | --- | --- | --- |
| Mg–Br | 48 | 2.674 | 0.0057 | 0.0046 | 0.0133 | 2.562 to 2.880 | 0.0076 to 0.0307 |
| Ba–Br | 78 | 3.311 | 0.0155 | 0.0035 | 0.0177 | 3.066 to 3.726 | 0.0070 to 0.0736 |

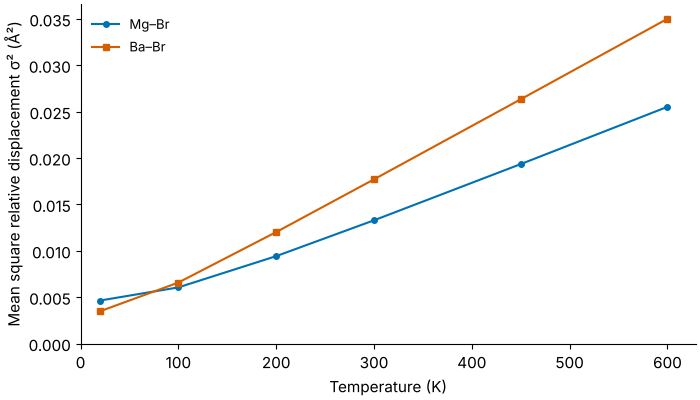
The mean σ² of each kind of near contact in S5. A stiff bond has a small value that rises slowly.

#### Pair distribution

Every pair within 13.5 Å adds a Gaussian of variance σ² at its distance. With ρᵢⱼ(r) the pairs of two elements per Å and per atom, each counted from both of its atoms, ρ the atoms per Å³ and w an element's weight, G(r) = Σ wᵢ·wⱼ·ρᵢⱼ(r)/(⟨w⟩²·r) − 4πr·ρ. Here ρ = 1/31.239. For X-rays w is taken as the atomic number, and for neutrons it is the natural element's scattering length in pymatgen's table. At 300 K, in 1/Å²:

| r (Å) | X-rays | neutrons |
| --- | --- | --- |
| 1.20 | −0.48 | −0.48 |
| 1.30 | −0.52 | −0.52 |
| 1.40 | −0.56 | −0.56 |
| 1.50 | −0.60 | −0.60 |
| 1.60 | −0.64 | −0.64 |
| 1.70 | −0.68 | −0.68 |
| 1.80 | −0.72 | −0.72 |
| 1.90 | −0.76 | −0.76 |
| 2.00 | −0.80 | −0.80 |
| 2.10 | −0.84 | −0.84 |
| 2.20 | −0.88 | −0.88 |
| 2.30 | −0.92 | −0.91 |
| 2.40 | −0.90 | −0.79 |
| 2.50 | −0.68 | −0.09 |
| 2.60 | −0.36 | 0.86 |
| 2.70 | −0.46 | 0.66 |
| 2.80 | −0.80 | −0.23 |
| 2.90 | −0.98 | −0.78 |
| 3.00 | −0.66 | −0.80 |
| 3.10 | 0.60 | −0.17 |
| 3.20 | 2.09 | 0.64 |
| 3.30 | 2.17 | 0.71 |
| 3.40 | 1.25 | 0.35 |
| 3.50 | 0.70 | 0.38 |
| 3.60 | 0.85 | 0.95 |
| 3.70 | 1.23 | 1.58 |
| 3.80 | 1.31 | 1.75 |
| 3.90 | 1.05 | 1.48 |
| 4.00 | 0.64 | 1.01 |
| 4.10 | 0.19 | 0.49 |
| 4.20 | −0.21 | 0.01 |
| 4.30 | −0.52 | −0.35 |
| 4.40 | −0.73 | −0.60 |
| 4.50 | −0.89 | −0.77 |
| 4.60 | −0.99 | −0.86 |
| 4.70 | −1.00 | −0.89 |
| 4.80 | −0.89 | −0.84 |
| 4.90 | −0.69 | −0.77 |
| 5.00 | −0.48 | −0.69 |
| 5.10 | −0.32 | −0.58 |
| 5.20 | −0.22 | −0.41 |
| 5.30 | −0.24 | −0.31 |
| 5.40 | −0.35 | −0.35 |
| 5.50 | −0.46 | −0.47 |
| 5.60 | −0.48 | −0.54 |
| 5.70 | −0.41 | −0.49 |
| 5.80 | −0.22 | −0.27 |
| 5.90 | 0.11 | 0.10 |
| 6.00 | 0.45 | 0.50 |
| 6.10 | 0.65 | 0.76 |
| 6.20 | 0.71 | 0.82 |
| 6.30 | 0.70 | 0.73 |
| 6.40 | 0.66 | 0.55 |
| 6.50 | 0.64 | 0.36 |
| 6.60 | 0.61 | 0.20 |
| 6.70 | 0.55 | 0.09 |
| 6.80 | 0.47 | 0.06 |
| 6.90 | 0.43 | 0.14 |
| 7.00 | 0.39 | 0.26 |
| 7.10 | 0.27 | 0.32 |
| 7.20 | 0.09 | 0.29 |
| 7.30 | −0.10 | 0.23 |
| 7.40 | −0.29 | 0.14 |
| 7.50 | −0.46 | 0.01 |
| 7.60 | −0.60 | −0.15 |
| 7.70 | −0.66 | −0.28 |
| 7.80 | −0.55 | −0.31 |
| 7.90 | −0.30 | −0.20 |
| 8.00 | −0.01 | −0.04 |

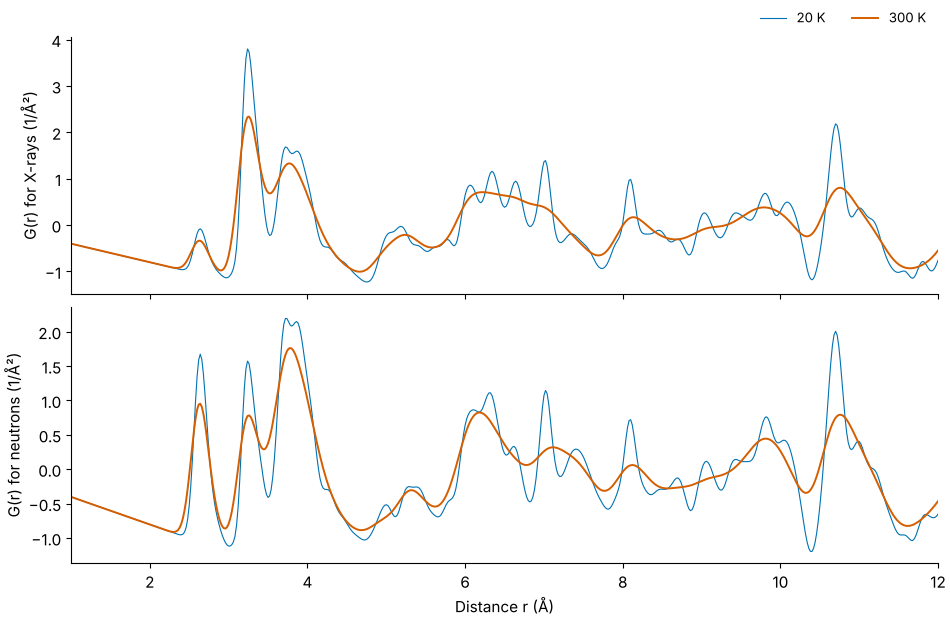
The reduced pair distribution function of S5 at 20 and 300 K, weighted for X-rays and for neutrons. The peaks' widths come from harmonic vibration alone, with no instrument's blur.

#### Kinetic energies and isotopes

An atom's kinetic energy K is half of its share of every mode's energy, and its mean force constant is its mass times its mean square angular frequency. K exceeds the classical 3kT/2 by an amount that, when hot, goes as the force constant over the mass, so among one element's sites the stiffest draws the heavy isotopes most. Modes too soft to count elsewhere are given their classical energy here. For a nominal isotope one unit heavier than the element's mean mass m, whether or not it has one, ln β = (K/kT − 3/2)/(m + 1), to first order in the mass. For the first site below at 300 K that is (42.814/25.852 − 1.5)/(24.30 + 1) = 6.17×10⁻³. Between two phases at equilibrium the difference of their 1000 ln β is the vibrational part of the fractionation, per thousand. In the heaviest elements the nucleus's size matters more.

| Element | Atoms | Nearest neighbour (Å) | K at 20 K (meV) | K at 300 K | K at 600 K | Force constant (N/m) | 1000 ln β at 300 K | At 600 K |
| --- | --- | --- | --- | --- | --- | --- | --- | --- |
| Mg | 1 | 2.606 | 21.209 | 42.814 | 79.610 | 80 | 6.17 | 1.57 |
| Mg | 1 | 2.622 | 19.164 | 42.157 | 79.273 | 67 | 5.17 | 1.31 |
| Mg | 1 | 2.604 | 21.394 | 42.889 | 79.649 | 81 | 6.28 | 1.60 |
| Mg | 1 | 2.562 | 20.893 | 42.755 | 79.581 | 78 | 6.08 | 1.55 |
| Mg | 1 | 2.573 | 20.475 | 42.635 | 79.520 | 76 | 5.90 | 1.50 |
| Mg | 1 | 2.595 | 20.440 | 42.564 | 79.482 | 75 | 5.79 | 1.47 |
| Mg | 1 | 2.592 | 20.521 | 42.609 | 79.505 | 76 | 5.86 | 1.49 |
| Mg | 1 | 2.606 | 20.618 | 42.613 | 79.506 | 76 | 5.86 | 1.49 |
| Br | 1 | 2.676 | 9.603 | 39.645 | 77.992 | 55 | 0.41 | 0.10 |
| Br | 1 | 2.670 | 8.636 | 39.507 | 77.922 | 47 | 0.35 | 0.09 |
| Br | 1 | 2.604 | 9.265 | 39.633 | 77.986 | 55 | 0.41 | 0.10 |
| Br | 1 | 2.661 | 9.757 | 39.676 | 78.008 | 57 | 0.43 | 0.11 |
| Br | 1 | 2.682 | 10.016 | 39.718 | 78.029 | 60 | 0.45 | 0.11 |
| Br | 1 | 2.622 | 9.834 | 39.767 | 78.054 | 63 | 0.47 | 0.12 |
| Br | 1 | 2.562 | 9.992 | 39.797 | 78.069 | 65 | 0.49 | 0.12 |
| Br | 1 | 2.715 | 8.908 | 39.519 | 77.928 | 47 | 0.35 | 0.09 |
| Br | 1 | 2.646 | 9.593 | 39.649 | 77.994 | 56 | 0.42 | 0.10 |
| Br | 1 | 2.610 | 9.002 | 39.587 | 77.963 | 52 | 0.39 | 0.10 |
| Br | 1 | 2.696 | 8.818 | 39.506 | 77.922 | 46 | 0.35 | 0.09 |
| Br | 1 | 2.606 | 9.289 | 39.643 | 77.991 | 55 | 0.41 | 0.10 |
| Br | 1 | 2.710 | 8.835 | 39.508 | 77.922 | 46 | 0.35 | 0.09 |
| Br | 1 | 2.604 | 9.264 | 39.660 | 78.000 | 56 | 0.42 | 0.11 |
| Br | 1 | 2.615 | 9.224 | 39.625 | 77.982 | 54 | 0.40 | 0.10 |
| Br | 1 | 2.707 | 9.654 | 39.687 | 78.013 | 58 | 0.43 | 0.11 |
| Br | 1 | 2.655 | 9.589 | 39.650 | 77.994 | 56 | 0.42 | 0.10 |
| Br | 1 | 2.680 | 8.809 | 39.510 | 77.924 | 47 | 0.35 | 0.09 |
| Br | 1 | 2.617 | 9.314 | 39.628 | 77.983 | 54 | 0.41 | 0.10 |
| Br | 1 | 2.647 | 9.260 | 39.617 | 77.978 | 54 | 0.40 | 0.10 |
| Br | 1 | 2.606 | 9.079 | 39.602 | 77.971 | 53 | 0.39 | 0.10 |
| Br | 1 | 2.627 | 9.206 | 39.650 | 77.995 | 56 | 0.42 | 0.10 |
| Br | 1 | 2.637 | 8.886 | 39.569 | 77.954 | 51 | 0.38 | 0.10 |
| Br | 1 | 2.592 | 9.040 | 39.601 | 77.970 | 53 | 0.39 | 0.10 |
| Br | 1 | 2.656 | 10.121 | 39.769 | 78.055 | 63 | 0.47 | 0.12 |
| Br | 1 | 2.773 | 8.233 | 39.397 | 77.866 | 39 | 0.30 | 0.07 |
| Br | 1 | 2.595 | 9.520 | 39.770 | 78.057 | 64 | 0.47 | 0.12 |
| Br | 1 | 2.624 | 8.816 | 39.584 | 77.962 | 52 | 0.39 | 0.10 |
| Br | 1 | 2.749 | 10.013 | 39.729 | 78.034 | 61 | 0.45 | 0.11 |
| Br | 1 | 2.647 | 8.835 | 39.543 | 77.941 | 49 | 0.37 | 0.09 |
| Br | 1 | 2.573 | 8.894 | 39.587 | 77.963 | 52 | 0.39 | 0.10 |
| Br | 1 | 2.672 | 10.401 | 39.806 | 78.073 | 66 | 0.49 | 0.12 |
| Br | 1 | 2.641 | 9.235 | 39.642 | 77.991 | 55 | 0.41 | 0.10 |
| Br | 1 | 2.604 | 9.162 | 39.639 | 77.989 | 55 | 0.41 | 0.10 |
| Br | 1 | 2.711 | 9.618 | 39.647 | 77.993 | 55 | 0.42 | 0.10 |
| Br | 1 | 2.636 | 9.240 | 39.641 | 77.990 | 55 | 0.41 | 0.10 |
| Ba | 1 | 3.066 | 8.125 | 39.481 | 77.909 | 77 | 0.20 | 0.05 |
| Ba | 1 | 3.217 | 7.753 | 39.369 | 77.853 | 65 | 0.17 | 0.04 |
| Ba | 1 | 3.210 | 7.757 | 39.372 | 77.854 | 65 | 0.17 | 0.04 |
| Ba | 1 | 3.195 | 7.372 | 39.328 | 77.832 | 60 | 0.15 | 0.04 |
| Ba | 1 | 3.228 | 8.147 | 39.433 | 77.885 | 72 | 0.18 | 0.05 |
| Ba | 1 | 3.172 | 7.990 | 39.431 | 77.884 | 72 | 0.18 | 0.05 |
| Ba | 1 | 3.201 | 7.804 | 39.394 | 77.865 | 67 | 0.17 | 0.04 |
| Ba | 1 | 3.207 | 6.825 | 39.235 | 77.786 | 50 | 0.13 | 0.03 |
| Ba | 1 | 3.189 | 7.561 | 39.362 | 77.849 | 64 | 0.16 | 0.04 |
| Ba | 1 | 3.181 | 8.090 | 39.448 | 77.893 | 73 | 0.19 | 0.05 |

### Limits

As a test, six supercells were drawn from the harmonic phonons' own distribution of displacements, with zero-point motion. This is the rms force that the harmonic constants miss in them, as a share of the whole, at the first of 100, 300 and 600 K where it passes 40%. The test's supercell is smaller than the phonons', and has harmonic constants of its own. A large share need not shift an element's mean frequency much.

| T (K) | All atoms of S5 | Mg | Br | Ba |
| --- | --- | --- | --- | --- |
| 600 | 48% | 51% | 46% | 49% |

The motion is harmonic, so the peaks are symmetric. These values have no error bar of their own. In S5 48% of the rms force at 600 K isn't harmonic, so its values at that temperature and above are rough. No separate long-range electric term is added to the phonons, so the splitting of longitudinal from transverse optical modes is missing at Γ and rough near it. The Ba–Br shell has no clear end, as the next distance after 3.726 Å is 3.905 Å.

## Optical properties of Ba5Mg4Br18 in polymorph S5

It is one ordered structure, in space group P1.

#### Set-up

The cell has 54 atoms, and these vectors in Å, which fix the axes x, y and z and all fractional coordinates: a₁ = (7.0214, 0.0023, -0.0073); a₂ = (0.0510, 8.1096, 0.0020); a₃ = (1.7042, 1.4466, 29.9810). The ground state is that of r²SCAN+rVV10 in VASP, at 600 eV on a 3×2×1 mesh, with 368 valence electrons.

```
       N       E                     dE             d eps       ncg     rms          rms(c)
DAV:   1    -0.891902127962E+03   -0.89190E+03   -0.11584E+01  2190   0.864E+00    0.219E+00
DAV:   2    -0.891904465014E+03   -0.23371E-02   -0.90966E-01  3120   0.369E+00    0.152E+00
DAV:   3    -0.891831684381E+03    0.72781E-01   -0.32040E-01  2775   0.113E+00    0.383E-01
DAV:   4    -0.891836002622E+03   -0.43182E-02   -0.59860E-02  2535   0.479E-01    0.273E-01
DAV:   5    -0.891835593444E+03    0.40918E-03   -0.41379E-03  3090   0.189E-01    0.141E-01
DAV:   6    -0.891835497647E+03    0.95798E-04   -0.65866E-04  2430   0.775E-02    0.458E-02
DAV:   7    -0.891835510655E+03   -0.13008E-04   -0.91188E-04  2865   0.568E-02    0.336E-02
DAV:   8    -0.891835500616E+03    0.10038E-04   -0.12863E-04  2520   0.244E-02
   1 F= -.89183550E+03 E0= -.89183550E+03  d E =-.986667E-26
```

Its density was then held while many empty bands were found on other meshes. ε₂ is the sum of the squared dipoles of all the vertical transitions at each energy, broadened by Gaussians of 0.1 eV, since tetrahedra need too much memory in so large a cell. This treats electrons and holes as independent, so it has no excitons, no local fields and no transitions that need a phonon. These are the optical run's main settings.

```
ENCUT = 600
NBANDS = 648
ISMEAR = 0
SIGMA = 0.1
METAGGA = R2SCAN
LUSE_VDW = True
BPARAM = 11.95
CPARAM = 0.0093
ICHARG = 11
LOPTICS = True
OMEGAMAX = 120
NEDOS = 12001
CSHIFT = 1e-06
```

#### Convergence

Both meshes are moved off Γ by half a step, along each axis that has more than one point. A point that lies right on a light band's edge gives that edge too much weight, and here the edge is at Γ.

On the 3×3×1 mesh VASP's real part begins with the static tensor:

```
  frequency dependent      REAL DIELECTRIC FUNCTION (independent particle, no local field effects) density-density
     E(ev)        X           Y           Z
    0.000000    3.500300    3.524205    3.508843
```

On the 4×4×1 mesh VASP's real part begins with the static tensor:

```
  frequency dependent      REAL DIELECTRIC FUNCTION (independent particle, no local field effects) density-density
     E(ev)        X           Y           Z
    0.000000    3.502265    3.524592    3.508831
```

| Mesh | Distinct points | Bands | Complete to (eV) | Least direct gap (eV) | ε₁(0) along x | Along y | Along z | Mean |
| --- | --- | --- | --- | --- | --- | --- | --- | --- |
| 3×3×1 | 5 | 660 | 21.95 | 4.964 | 3.500 | 3.524 | 3.509 | 3.511 |
| 4×4×1 | 8 | 660 | 21.92 | 4.848 | 3.502 | 3.524 | 3.509 | 3.512 |

A run is complete up to its top band's lowest level, measured from the valence top. VASP rounds the number of bands up to suit its processors, so two meshes can have unlike numbers. The finer mesh is the one used from here on. As a check, the static limit was also summed directly from the dipoles at the mesh's points, as ε = 1 + (8π e²/V) Σ w r²/ΔE, where r² is the squared dipole as a mean over x, y and z, with e² = 14.400 eV Å, V = 1707.22 Å³ and w each point's weight with its spins. That gives 3.512, against 3.512 from VASP. Up to 19 eV, where both runs are complete, this sum is 3.428 on the coarser mesh and 3.429 on the finer. The table shows how this sum and the oscillator strengths build up with the transitions' energy.

| Up to (eV) | ε₁(0) so far | Electrons' worth of strength |
| --- | --- | --- |
| 5 | 1.001 | 0.04 |
| 6 | 1.089 | 3.56 |
| 7 | 1.535 | 27.46 |
| 8 | 2.014 | 60.57 |
| 9 | 2.332 | 88.86 |
| 10 | 2.616 | 120.70 |
| 11 | 2.841 | 151.11 |
| 12 | 2.972 | 172.48 |
| 14 | 3.155 | 210.15 |
| 16 | 3.245 | 235.02 |
| 18 | 3.372 | 281.48 |
| 20 | 3.454 | 316.94 |
| 22 | 3.487 | 335.01 |
| 24 | 3.501 | 344.24 |
| 26 | 3.506 | 347.64 |
| 28 | 3.508 | 349.58 |
| 30 | 3.510 | 351.25 |
| all | 3.512 | 353.82 |

A complete set of bands would give about the cell's 368 electrons, so 14 are missing, all in transitions above 21.92 eV. One electron's strength at the energy ΔE adds (4π e² ħ²/mV)/ΔE² = 0.81 eV²/ΔE² to the static permittivity. So the permittivity here is too low, by at most 14 × 0.81/21.92² = 0.02, and by less as far as those transitions lie higher.

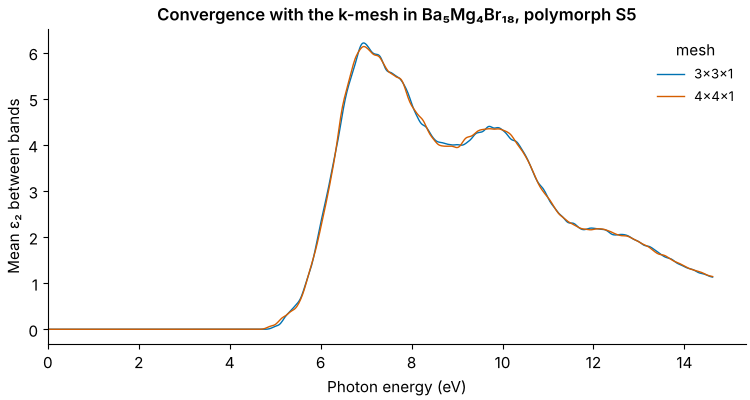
The mean ε₂ of transitions between bands on each k-mesh, as calculated, with no shift and no further smoothing.

#### The gap

The band edges were sought on the finer mesh and in a further run at the held density, at Γ and at the band edges' own points. These are VASP's levels in eV round the gap, where the edges and the least direct gap lie.

```
 k-point     2 :       0.0000    0.0000    0.0000
  band No.  band energies     occupation
    183       0.5049      2.00000
    184       0.5859      2.00000
    185       5.2085      0.00000
    186       5.7018      0.00000
```

So r²SCAN+rVV10 has the valence top at Γ and the conduction bottom at Γ, and its gap is 5.2085 − 0.5859 = 4.623 eV. The least direct gap is 4.623 eV, at Γ.

A semilocal functional tends to make gaps too narrow, so the levels were calculated again in the hybrid HSE06. A gap needs fewer k-points than a spectrum does. It was run at 500 eV on a 2×2×1 mesh, with the band edges' own points added at no weight where the mesh lacks them. r²SCAN was run first with the same settings and no rVV10, to give the starting orbitals and a gap to compare with.

```
 k-point     1 :       0.0000    0.0000    0.0000
  band No.  band energies     occupation
    183       0.5212      2.00000
    184       0.5846      2.00000
    185       5.2970      0.00000
    186       5.7749      0.00000
```

Its gap is 5.2970 − 0.5846 = 4.712 eV, and its least direct gap among these few points 4.712 eV. The hybrid then took these settings and cycles.

```
ENCUT = 500
NBANDS = 240
GGA = PE
LHFCALC = True
HFSCREEN = 0.20787
PRECFOCK = Fast
```

```
       N       E                     dE             d eps       ncg     rms          rms(c)
DAV:   1    -0.241758649316E+03   -0.24176E+03   -0.98199E+00  2272   0.815E+00    0.387E+00
DAV:   2    -0.241814555949E+03   -0.55907E-01   -0.31942E-01  3072   0.219E+00    0.308E+00
DAV:   3    -0.241803834625E+03    0.10721E-01   -0.15196E-02  3008   0.397E-01    0.233E+00
DAV:   4    -0.241799963735E+03    0.38709E-02   -0.10316E-02  2416   0.177E-01    0.174E+00
DAV:   5    -0.241799661324E+03    0.30241E-03   -0.53191E-03  2272   0.139E-01    0.130E+00
DAV:   6    -0.241800053897E+03   -0.39257E-03   -0.13837E-03  1536   0.111E-01    0.978E-01
DAV:   7    -0.241800417783E+03   -0.36389E-03   -0.57217E-04  1344   0.132E-01
   1 F= -.24180042E+03 E0= -.24180042E+03  d E =-.586772E-11
```

These are its levels at every point that was run.

```
 k-point     1 :       0.0000    0.0000    0.0000
  band No.  band energies     occupation
    183       0.0240      2.00000
    184       0.1296      2.00000
    185       5.2537      0.00000
    186       5.8142      0.00000
 k-point     2 :       0.5000    0.0000    0.0000
  band No.  band energies     occupation
    183      -0.1432      2.00000
    184      -0.0961      2.00000
    185       5.5465      0.00000
    186       5.9229      0.00000
 k-point     3 :       0.0000    0.5000    0.0000
  band No.  band energies     occupation
    183       0.0473      2.00000
    184       0.1074      2.00000
    185       5.7286      0.00000
    186       5.9956      0.00000
 k-point     4 :       0.5000    0.5000    0.0000
  band No.  band energies     occupation
    183      -0.1102      2.00000
    184      -0.0560      2.00000
    185       5.7068      0.00000
    186       6.0203      0.00000
```

The valence top lies at Γ and the conduction bottom at Γ, so the gap is 5.2537 − 0.1296 = 5.124 eV. Among these points the least direct gap is 5.124 eV, at Γ. At the same settings the hybrid thus changes the gap by +0.412 eV. Those settings, with no rVV10, a lower cutoff and fewer points, take the gap from r²SCAN+rVV10's 4.623 to 4.712 eV, which no error bar here covers. Against the gap of the spectrum's own bands, HSE06's lies 5.1241 − 4.6226 = 0.5015 eV higher. Moving all their empty levels up by that puts their least direct gap at 4.623 + 0.502 = 5.12 eV.

For an error bar both were run again on a 2×1×1 mesh. First r²SCAN, then HSE06:

```
 k-point     1 :       0.0000    0.0000    0.0000
  band No.  band energies     occupation
    183       0.5233      2.00000
    184       0.6013      2.00000
    185       5.2920      0.00000
    186       5.7719      0.00000
```

```
 k-point     1 :       0.0000    0.0000    0.0000
  band No.  band energies     occupation
    183       0.0423      2.00000
    184       0.1273      2.00000
    185       5.2790      0.00000
    186       5.8301      0.00000
```

Here the gaps are 5.2920 − 0.6013 = 4.691 eV and 5.2790 − 0.1273 = 5.152 eV, so the hybrid's change is +0.461 eV. HSE06's gaps on the two meshes differ by |5.1241 − 5.1517| = 0.0276 eV.

Heavy atoms' orbitals make up part of the band edges, so r²SCAN was also run with spinors and spin–orbit coupling, self-consistently on a 2×2×1 mesh with the band edges' own points added. Without the coupling it gave edges that are already printed above. These are the edges with it, where each level holds one electron.

```
 k-point     1 :       0.0000    0.0000    0.0000
  band No.  band energies     occupation
    365       0.5708      1.00000
    366       0.5708      1.00000
    367       0.6596      1.00000
    368       0.6596      1.00000
    369       5.2875      0.00000
    370       5.2875      0.00000
    371       5.7667      0.00000
    372       5.7667      0.00000
```

The gap goes from 5.2970 − 0.5846 = 4.712 eV to 5.2875 − 0.6596 = 4.628 eV, a change of -0.084 eV. Added to HSE06's gap, that gives 5.04 eV. The spectrum below leaves the coupling out.

#### Which transitions are allowed

A transition's oscillator strength along an axis is f = ΔE |r|² / (ħ²/2m), with r the dipole between its two states, read from VASP's file WAVEDER. It is added up over degenerate levels, for one spin. ħ²/2m is 3.810 eV Å². Here and below, physical constants are CODATA's. V1 is the highest filled band and C1 the lowest empty one. Here a transition counts as allowed if f reaches 0.05 along some axis, as forbidden if it stays under 0.001, and as weak in between. These are the lowest at the points of the further run, among those from at most the 11 highest filled bands to at most the 7 lowest empty ones, with r²SCAN+rVV10's own energies.

At (-0.125, 0.125, 0):

| ΔE (eV) | From | To | r² along x, y, z (Å²) | f along x | f along y | f along z | Kind |
| --- | --- | --- | --- | --- | --- | --- | --- |
| 4.848 | V1 (Br p 98%) | C1 (Br s 30%, Mg s 22%, Ba d 20% and Br p 16%) | 0.0311, 0.0141, 0.0098 | 0.0396 | 0.0180 | 0.0125 | weak |
| 4.898 | V2 (Br p 99%) | C1 (Br s 30%, Mg s 22%, Ba d 20% and Br p 16%) | 0.0343, 0.0009, 0.0899 | 0.0441 | 0.0012 | 0.1156 | allowed |
| 4.996 | V3 (Br p 98%) | C1 (Br s 30%, Mg s 22%, Ba d 20% and Br p 16%) | 0.0019, 0.0010, 0.0604 | 0.0024 | 0.0013 | 0.0792 | allowed |
| 5.043 | V4 (Br p 98%) | C1 (Br s 30%, Mg s 22%, Ba d 20% and Br p 16%) | 0.0019, 0.0012, 0.0982 | 0.0025 | 0.0015 | 0.1299 | allowed |
| 5.102 | V5 (Br p 98%) | C1 (Br s 30%, Mg s 22%, Ba d 20% and Br p 16%) | 0.0291, 0.1076, 0.0202 | 0.0390 | 0.1441 | 0.0270 | allowed |
| 5.143 | V6 (Br p 98%) | C1 (Br s 30%, Mg s 22%, Ba d 20% and Br p 16%) | 0.1335, 0.0661, 0.0351 | 0.1802 | 0.0893 | 0.0473 | allowed |
| 5.154 | V7 (Br p 98%) | C1 (Br s 30%, Mg s 22%, Ba d 20% and Br p 16%) | 0.0523, 0.0061, 0.0647 | 0.0707 | 0.0082 | 0.0875 | allowed |
| 5.195 | V1 (Br p 98%) | C2 (Ba d 44%, Br s 15%, Br p 14%, Mg s 12% and Br d 10%) | 0.0679, 0.0119, 0.0006 | 0.0925 | 0.0163 | 0.0009 | allowed |
| 5.195 | V8 (Br p 98%) | C1 (Br s 30%, Mg s 22%, Ba d 20% and Br p 16%) | 0.0216, 0.0009, 0.0080 | 0.0295 | 0.0013 | 0.0109 | weak |
| 5.208 | V9 (Br p 98%) | C1 (Br s 30%, Mg s 22%, Ba d 20% and Br p 16%) | 0.0381, 0.0133, 0.0123 | 0.0520 | 0.0182 | 0.0169 | allowed |
| 5.241 | V10 (Br p 98%) | C1 (Br s 30%, Mg s 22%, Ba d 20% and Br p 16%) | 0.0236, 0.0089, 0.0269 | 0.0324 | 0.0122 | 0.0370 | weak |
| 5.246 | V2 (Br p 99%) | C2 (Ba d 44%, Br s 15%, Br p 14%, Mg s 12% and Br d 10%) | 0.0060, 0.0006, 0.0381 | 0.0083 | 0.0008 | 0.0524 | allowed |

At Γ:

| ΔE (eV) | From | To | r² along x, y, z (Å²) | f along x | f along y | f along z | Kind |
| --- | --- | --- | --- | --- | --- | --- | --- |
| 4.623 | V1 (Br p 98%) | C1 (Br s 43%, Mg s 26% and Br p 11%) | 0.0893, 0.0071, 0.0093 | 0.1083 | 0.0087 | 0.0112 | allowed |
| 4.704 | V2 (Br p 99%) | C1 (Br s 43%, Mg s 26% and Br p 11%) | 0.1362, 0.0167, 0.1464 | 0.1682 | 0.0207 | 0.1807 | allowed |
| 4.804 | V3 (Br p 98%) | C1 (Br s 43%, Mg s 26% and Br p 11%) | 0.0226, 0.0209, 0.0711 | 0.0285 | 0.0263 | 0.0897 | allowed |
| 4.869 | V4 (Br p 98%) | C1 (Br s 43%, Mg s 26% and Br p 11%) | 0.0055, 0.0153, 0.2912 | 0.0070 | 0.0196 | 0.3721 | allowed |
| 4.930 | V5 (Br p 98%) | C1 (Br s 43%, Mg s 26% and Br p 11%) | 0.0897, 0.3628, 0.0039 | 0.1160 | 0.4695 | 0.0050 | allowed |
| 4.955 | V6 (Br p 98%) | C1 (Br s 43%, Mg s 26% and Br p 11%) | 0.2182, 0.0183, 0.2014 | 0.2838 | 0.0238 | 0.2620 | allowed |
| 4.970 | V7 (Br p 98%) | C1 (Br s 43%, Mg s 26% and Br p 11%) | 0.0630, 0.0167, 0.0002 | 0.0822 | 0.0218 | 0.0003 | allowed |
| 4.985 | V8 (Br p 98%) | C1 (Br s 43%, Mg s 26% and Br p 11%) | 0.1024, 0.0118, 0.0490 | 0.1339 | 0.0154 | 0.0640 | allowed |
| 5.037 | V9 (Br p 98%) | C1 (Br s 43%, Mg s 26% and Br p 11%) | 0.0531, 0.0241, 0.0006 | 0.0702 | 0.0319 | 0.0008 | allowed |
| 5.094 | V10 (Br p 98%) | C1 (Br s 43%, Mg s 26% and Br p 11%) | 0.0005, 0.0884, 0.0140 | 0.0007 | 0.1182 | 0.0187 | allowed |
| 5.098 | V11 (Br p 98%) | C1 (Br s 43%, Mg s 26% and Br p 11%) | 0.0851, 0.2261, 0.0099 | 0.1138 | 0.3025 | 0.0133 | allowed |
| 5.116 | V1 (Br p 98%) | C2 (Ba d 38%, Br s 25%, Mg s 12% and Br p 12%) | 0.0540, 0.0005, 0.0002 | 0.0725 | 0.0006 | 0.0003 | allowed |

The lowest transition, at Γ, goes from Br p 98% to Br s 43%, Mg s 26% and Br p 11%. It is allowed, with f = 0.108 along x.

#### The spectrum

These are rows of VASP's imaginary part, every 0.1 eV and then every 0.5, on the 4×4×1 mesh, from just under the gap, before any shift.

```
  frequency dependent IMAGINARY DIELECTRIC FUNCTION (independent particle, no local field effects) density-density
     E(ev)      X         Y         Z
    4.400000    0.000000    0.000000    0.000000
    4.500000    0.000000    0.000000    0.000000
    4.600000    0.000048    0.000016    0.000026
    4.700000    0.003144    0.000955    0.002294
    4.800000    0.033389    0.009090    0.035441
    4.900000    0.063904    0.023139    0.113438
    5.000000    0.058233    0.062018    0.187683
    5.100000    0.195872    0.153545    0.247430
    5.200000    0.341772    0.246082    0.243685
    5.300000    0.354297    0.432798    0.271495
    5.400000    0.493776    0.419158    0.348846
    5.500000    0.652813    0.467977    0.456156
    5.600000    0.833203    0.722277    0.676207
    5.700000    1.141045    1.089263    0.983499
    5.800000    1.577557    1.401201    1.276111
    5.900000    1.977005    1.724062    1.583160
    6.000000    2.472873    2.125085    1.962869
    6.100000    3.017561    2.464467    2.473728
    6.200000    3.422634    2.926495    3.044252
    6.300000    4.083588    3.470068    3.487834
    6.400000    4.772062    4.089984    4.141674
    6.500000    5.251808    4.604437    4.890960
    6.600000    5.575139    4.890459    5.453372
    6.700000    5.859911    5.367197    5.826017
    6.800000    6.197380    5.755908    5.937929
    6.900000    6.373025    6.016992    5.967540
    7.000000    6.130072    6.178125    6.026078
    7.100000    5.812624    6.152597    6.082643
    7.200000    5.529322    6.156280    6.133059
    7.300000    5.406495    6.205704    6.067498
    7.400000    5.139931    6.122048    5.958997
    7.500000    4.992121    6.037174    5.753437
    7.600000    4.969198    5.921966    5.648115
    7.700000    4.746460    6.005710    5.608395
    7.800000    4.609083    6.030735    5.461021
    7.900000    4.410907    5.683191    5.184116
    8.000000    4.162878    5.349802    5.079721
    8.100000    4.136526    5.110184    4.851192
    8.200000    4.257767    4.871958    4.629728
    8.300000    4.270946    4.612457    4.455851
    8.400000    4.082953    4.343708    4.298092
    8.500000    3.961088    4.198336    4.142051
    8.600000    3.872475    4.106308    4.018443
    8.700000    3.877067    4.051485    3.993823
    8.800000    3.882556    4.026861    4.002016
    8.900000    3.918848    4.075538    3.915215
    9.000000    3.938720    3.977608    3.917600
    9.100000    4.055294    3.962592    4.056025
    9.200000    4.201990    4.074854    4.195515
    9.300000    4.212452    4.164292    4.188741
    9.400000    4.320164    4.212834    4.231938
    9.500000    4.459766    4.247802    4.256901
    9.600000    4.462540    4.220408    4.322676
    9.700000    4.524166    4.257651    4.260041
    9.800000    4.489462    4.286620    4.253863
    9.900000    4.387524    4.337049    4.308514
   10.000000    4.332848    4.279631    4.361516
   10.100000    4.262831    4.214252    4.380226
   10.200000    4.157956    4.156211    4.283929
   10.300000    4.020238    4.075240    4.050495
   10.400000    3.896739    3.965080    3.886583
   10.500000    3.722753    3.780653    3.787046
   10.600000    3.528936    3.597017    3.612219
   10.700000    3.341063    3.397792    3.331097
   10.800000    3.141343    3.189930    3.068089
   10.900000    2.975961    3.040485    2.913027
   11.000000    2.837144    2.967642    2.766345
   11.100000    2.707635    2.804433    2.625982
   11.200000    2.558797    2.642407    2.459563
   11.300000    2.460643    2.574547    2.314514
   11.400000    2.386122    2.474104    2.253034
   11.500000    2.283979    2.365194    2.257372
   11.600000    2.216669    2.269780    2.259326
   11.700000    2.182548    2.194399    2.215299
   11.800000    2.146013    2.164578    2.215946
   11.900000    2.113559    2.126072    2.239652
   12.000000    2.164552    2.104808    2.234487
   12.100000    2.217707    2.113165    2.213291
   12.200000    2.215704    2.099584    2.204152
   12.300000    2.205672    2.055687    2.170277
   12.400000    2.143973    2.049418    2.125095
   12.500000    2.101573    2.033371    2.050952
   12.600000    2.075741    2.009323    2.013978
   12.700000    2.101304    1.978884    1.993615
   12.800000    2.075141    1.929853    1.991705
   12.900000    2.008072    1.900067    1.952707
   13.000000    1.956560    1.821842    1.908330
   13.100000    1.896352    1.769118    1.854964
   13.200000    1.837636    1.713483    1.825959
   13.300000    1.774630    1.626923    1.763602
   13.400000    1.714084    1.551133    1.674078
   13.500000    1.690941    1.539523    1.617372
   13.600000    1.633703    1.534771    1.581050
   13.700000    1.545246    1.483157    1.536212
   13.800000    1.473538    1.433914    1.484130
   13.900000    1.450668    1.400530    1.418308
   14.000000    1.410356    1.364458    1.341683
   14.100000    1.348186    1.323643    1.292558
   14.200000    1.316125    1.294173    1.252164
   14.300000    1.275952    1.257659    1.230743
   14.400000    1.236923    1.227624    1.210413
   14.500000    1.186234    1.197030    1.145253
   14.600000    1.166400    1.178591    1.100143
   15.000000    1.013069    1.061904    1.019122
   15.500000    0.925357    0.914242    0.927575
   16.000000    0.879446    0.827977    0.831897
   16.500000    1.083651    1.066083    0.856772
   17.000000    2.246511    1.980105    2.069577
   17.500000    2.351344    2.008385    2.402496
   18.000000    1.931041    2.104763    2.273117
   18.500000    1.747652    1.711278    1.771731
   19.000000    0.985278    0.967903    0.886349
   19.500000    0.748609    0.714967    0.755020
   20.000000    0.664638    0.665880    0.689393
   20.500000    0.578264    0.668920    0.634848
   21.000000    0.508063    0.594786    0.567496
   21.500000    0.469599    0.498917    0.465113
```

Every transition under 30 eV was moved up by the 0.502 eV that brings the gap to HSE06's, with its dipole kept, and ε₁ was found again. That takes the mean static permittivity from 3.51 to 3.38, with principal values from 3.36 to 3.39.

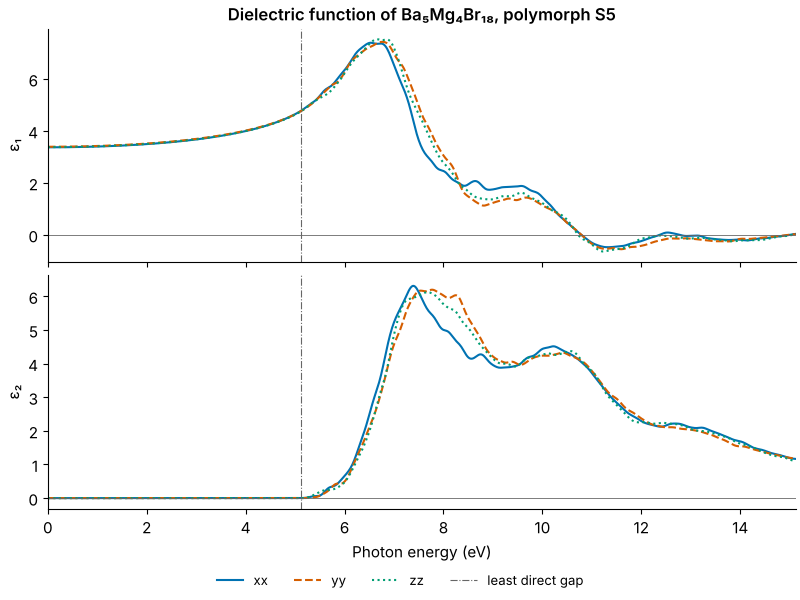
The real (top) and imaginary (bottom) diagonal parts of the dielectric tensor from independent transitions in r²SCAN+rVV10, moved up by 0.50 eV to HSE06's gap, smoothed by 0.05 eV.

The table gives the tensor that results, in the axes above, each value as a mean over 0.02 eV. The complex index is n + ik = √ε, the absorption coefficient is α = 4πk/λ, and the reflectance face on is |(√ε − 1)/(√ε + 1)|². In the table n, k and α are those of the mean of the tensor's diagonal, and R is the mean over its three principal polarisations.

| Energy (eV) | ε₁ xx | ε₁ yy | ε₁ zz | ε₁ xy | ε₁ xz | ε₁ yz | ε₂ xx | ε₂ yy | ε₂ zz | ε₂ xy | ε₂ xz | ε₂ yz | n | k | α (1/µm) | R (%) |
| --- | --- | --- | --- | --- | --- | --- | --- | --- | --- | --- | --- | --- | --- | --- | --- | --- |
| 0.0 | 3.37 | 3.39 | 3.38 | 0.01 | 0.01 | 0.00 | 0.00 | 0.00 | 0.00 | 0.00 | 0.00 | 0.00 | 1.838 | 0.000 | 0.00 | 8.7 |
| 0.5 | 3.38 | 3.40 | 3.38 | 0.01 | 0.01 | 0.00 | 0.00 | 0.00 | 0.00 | 0.00 | 0.00 | 0.00 | 1.840 | 0.000 | 0.00 | 8.7 |
| 1.0 | 3.40 | 3.42 | 3.40 | 0.01 | 0.01 | 0.00 | 0.00 | 0.00 | 0.00 | 0.00 | 0.00 | 0.00 | 1.846 | 0.000 | 0.00 | 8.8 |
| 1.5 | 3.44 | 3.46 | 3.44 | 0.01 | 0.01 | 0.00 | 0.00 | 0.00 | 0.00 | 0.00 | 0.00 | 0.00 | 1.856 | 0.000 | 0.00 | 9.0 |
| 2.0 | 3.49 | 3.51 | 3.50 | 0.01 | 0.01 | 0.00 | 0.00 | 0.00 | 0.00 | 0.00 | 0.00 | 0.00 | 1.871 | 0.000 | 0.00 | 9.2 |
| 2.5 | 3.57 | 3.59 | 3.57 | 0.01 | 0.01 | 0.00 | 0.00 | 0.00 | 0.00 | 0.00 | 0.00 | 0.00 | 1.891 | 0.000 | 0.00 | 9.5 |
| 3.0 | 3.67 | 3.69 | 3.68 | 0.01 | 0.01 | 0.00 | 0.00 | 0.00 | 0.00 | 0.00 | 0.00 | 0.00 | 1.918 | 0.000 | 0.00 | 9.9 |
| 3.5 | 3.81 | 3.83 | 3.81 | 0.01 | 0.01 | 0.00 | 0.00 | 0.00 | 0.00 | 0.00 | 0.00 | 0.00 | 1.953 | 0.000 | 0.00 | 10.4 |
| 4.0 | 3.99 | 4.01 | 3.99 | 0.01 | 0.01 | 0.00 | 0.00 | 0.00 | 0.00 | 0.00 | 0.00 | 0.00 | 2.000 | 0.000 | 0.00 | 11.1 |
| 4.2 | 4.09 | 4.10 | 4.08 | 0.01 | 0.02 | 0.00 | 0.00 | 0.00 | 0.00 | 0.00 | 0.00 | 0.00 | 2.022 | 0.000 | 0.00 | 11.4 |
| 4.3 | 4.14 | 4.15 | 4.13 | 0.01 | 0.02 | 0.00 | 0.00 | 0.00 | 0.00 | 0.00 | 0.00 | 0.00 | 2.035 | 0.000 | 0.00 | 11.6 |
| 4.4 | 4.19 | 4.21 | 4.19 | 0.01 | 0.02 | 0.00 | 0.00 | 0.00 | 0.00 | 0.00 | 0.00 | 0.00 | 2.048 | 0.000 | 0.00 | 11.8 |
| 4.5 | 4.25 | 4.26 | 4.25 | 0.01 | 0.02 | 0.00 | 0.00 | 0.00 | 0.00 | 0.00 | 0.00 | 0.00 | 2.062 | 0.000 | 0.00 | 12.0 |
| 4.6 | 4.32 | 4.33 | 4.31 | 0.02 | 0.02 | 0.00 | 0.00 | 0.00 | 0.00 | 0.00 | 0.00 | 0.00 | 2.078 | 0.000 | 0.00 | 12.3 |
| 4.7 | 4.39 | 4.39 | 4.38 | 0.02 | 0.02 | 0.00 | 0.00 | 0.00 | 0.00 | 0.00 | 0.00 | 0.00 | 2.094 | 0.000 | 0.00 | 12.5 |
| 4.8 | 4.46 | 4.47 | 4.45 | 0.02 | 0.02 | 0.00 | 0.00 | 0.00 | 0.00 | 0.00 | 0.00 | 0.00 | 2.112 | 0.000 | 0.00 | 12.8 |
| 4.9 | 4.55 | 4.55 | 4.53 | 0.02 | 0.02 | 0.00 | 0.00 | 0.00 | 0.00 | 0.00 | 0.00 | 0.00 | 2.131 | 0.000 | 0.00 | 13.1 |
| 5.0 | 4.64 | 4.64 | 4.62 | 0.02 | 0.02 | 0.01 | 0.00 | 0.00 | 0.00 | 0.00 | 0.00 | 0.00 | 2.153 | 0.000 | 0.00 | 13.4 |
| 5.1 | 4.75 | 4.74 | 4.73 | 0.02 | 0.02 | 0.01 | 0.00 | 0.00 | 0.00 | 0.00 | 0.00 | 0.00 | 2.177 | 0.000 | 0.00 | 13.7 |
| 5.2 | 4.88 | 4.85 | 4.86 | 0.03 | 0.01 | 0.01 | 0.00 | 0.00 | 0.00 | 0.00 | 0.00 | 0.00 | 2.205 | 0.001 | 0.03 | 14.1 |
| 5.3 | 5.02 | 4.99 | 5.02 | 0.03 | 0.00 | 0.01 | 0.03 | 0.01 | 0.04 | 0.00 | -0.03 | 0.00 | 2.238 | 0.006 | 0.32 | 14.6 |
| 5.4 | 5.15 | 5.14 | 5.15 | 0.04 | 0.05 | 0.01 | 0.06 | 0.02 | 0.11 | -0.01 | -0.07 | 0.02 | 2.268 | 0.015 | 0.80 | 15.1 |
| 5.5 | 5.35 | 5.33 | 5.27 | 0.07 | 0.12 | -0.02 | 0.06 | 0.06 | 0.19 | 0.00 | -0.02 | 0.01 | 2.305 | 0.022 | 1.23 | 15.6 |
| 5.6 | 5.59 | 5.51 | 5.36 | 0.08 | 0.12 | 0.00 | 0.19 | 0.15 | 0.24 | 0.05 | 0.08 | -0.04 | 2.343 | 0.042 | 2.38 | 16.2 |
| 5.7 | 5.68 | 5.70 | 5.49 | 0.04 | 0.00 | 0.04 | 0.34 | 0.24 | 0.24 | 0.09 | 0.10 | -0.02 | 2.372 | 0.058 | 3.36 | 16.6 |
| 5.8 | 5.86 | 5.83 | 5.71 | 0.00 | -0.03 | 0.04 | 0.35 | 0.43 | 0.27 | 0.08 | 0.01 | 0.00 | 2.409 | 0.073 | 4.28 | 17.1 |
| 5.9 | 6.12 | 5.92 | 5.93 | -0.02 | 0.00 | 0.05 | 0.49 | 0.42 | 0.35 | 0.04 | -0.02 | -0.01 | 2.449 | 0.086 | 5.11 | 17.7 |
| 6.0 | 6.34 | 6.26 | 6.22 | 0.02 | 0.02 | 0.08 | 0.66 | 0.47 | 0.46 | 0.00 | -0.04 | 0.05 | 2.506 | 0.105 | 6.40 | 18.5 |
| 6.1 | 6.60 | 6.60 | 6.51 | 0.08 | 0.10 | 0.00 | 0.83 | 0.72 | 0.68 | 0.05 | -0.06 | 0.09 | 2.567 | 0.145 | 8.95 | 19.4 |
| 6.2 | 6.92 | 6.82 | 6.75 | 0.02 | 0.16 | -0.03 | 1.13 | 1.08 | 0.98 | 0.12 | 0.02 | 0.02 | 2.621 | 0.202 | 12.71 | 20.3 |
| 6.3 | 7.14 | 6.95 | 6.93 | -0.04 | 0.14 | 0.02 | 1.56 | 1.39 | 1.26 | 0.08 | 0.09 | 0.02 | 2.660 | 0.264 | 16.89 | 21.0 |
| 6.4 | 7.28 | 7.12 | 7.14 | -0.02 | 0.11 | 0.01 | 1.97 | 1.72 | 1.58 | 0.06 | 0.17 | 0.04 | 2.699 | 0.326 | 21.12 | 21.7 |
| 6.5 | 7.41 | 7.21 | 7.34 | -0.02 | 0.01 | 0.04 | 2.48 | 2.12 | 1.97 | 0.09 | 0.21 | 0.05 | 2.735 | 0.400 | 26.32 | 22.5 |
| 6.6 | 7.36 | 7.31 | 7.52 | -0.08 | -0.08 | 0.01 | 3.01 | 2.46 | 2.46 | 0.10 | 0.16 | 0.12 | 2.762 | 0.478 | 31.99 | 23.2 |
| 6.7 | 7.36 | 7.42 | 7.53 | -0.13 | -0.12 | -0.08 | 3.42 | 2.93 | 3.04 | 0.02 | 0.10 | 0.11 | 2.784 | 0.562 | 38.15 | 23.9 |
| 6.8 | 7.36 | 7.44 | 7.48 | -0.04 | -0.16 | -0.12 | 4.07 | 3.46 | 3.47 | -0.07 | 0.06 | 0.02 | 2.802 | 0.654 | 45.06 | 24.7 |
| 6.9 | 7.03 | 7.33 | 7.55 | 0.04 | -0.21 | -0.05 | 4.77 | 4.08 | 4.12 | 0.03 | -0.08 | -0.05 | 2.810 | 0.769 | 53.79 | 25.6 |
| 7.0 | 6.52 | 6.96 | 7.21 | -0.06 | -0.05 | 0.00 | 5.25 | 4.61 | 4.89 | 0.06 | -0.23 | 0.00 | 2.772 | 0.887 | 62.91 | 26.2 |
| 7.1 | 6.04 | 6.66 | 6.70 | -0.04 | 0.12 | -0.03 | 5.56 | 4.89 | 5.45 | -0.01 | -0.18 | 0.02 | 2.723 | 0.973 | 70.03 | 26.5 |
| 7.2 | 5.61 | 6.44 | 6.05 | 0.00 | 0.20 | -0.01 | 5.85 | 5.35 | 5.83 | 0.03 | -0.05 | 0.01 | 2.676 | 1.061 | 77.40 | 26.9 |
| 7.3 | 5.07 | 5.95 | 5.44 | -0.07 | 0.18 | -0.01 | 6.19 | 5.75 | 5.93 | 0.04 | 0.04 | 0.08 | 2.607 | 1.143 | 84.57 | 27.2 |
| 7.4 | 4.30 | 5.49 | 5.03 | -0.05 | 0.17 | -0.10 | 6.37 | 6.00 | 5.95 | 0.00 | 0.10 | 0.07 | 2.529 | 1.207 | 90.54 | 27.4 |
| 7.5 | 3.60 | 4.93 | 4.65 | -0.08 | 0.13 | -0.12 | 6.13 | 6.19 | 6.03 | 0.01 | 0.17 | 0.01 | 2.442 | 1.252 | 95.19 | 27.3 |
| 7.6 | 3.19 | 4.45 | 4.26 | -0.06 | 0.06 | -0.15 | 5.82 | 6.15 | 6.10 | -0.04 | 0.18 | -0.02 | 2.364 | 1.274 | 98.12 | 27.0 |
| 7.7 | 2.97 | 4.14 | 3.82 | -0.03 | 0.06 | -0.13 | 5.54 | 6.16 | 6.14 | -0.06 | 0.21 | -0.10 | 2.304 | 1.290 | 100.71 | 26.8 |
| 7.8 | 2.73 | 3.71 | 3.41 | 0.00 | -0.05 | -0.07 | 5.42 | 6.22 | 6.06 | -0.04 | 0.29 | -0.13 | 2.240 | 1.317 | 104.11 | 26.7 |
| 7.9 | 2.50 | 3.36 | 3.03 | -0.01 | -0.15 | -0.02 | 5.15 | 6.11 | 5.95 | -0.03 | 0.20 | -0.16 | 2.170 | 1.322 | 105.82 | 26.4 |
| 8.0 | 2.48 | 3.04 | 2.77 | 0.01 | -0.18 | 0.04 | 4.98 | 6.03 | 5.75 | -0.05 | 0.16 | -0.13 | 2.121 | 1.317 | 106.79 | 26.0 |
| 8.1 | 2.30 | 2.83 | 2.57 | 0.08 | -0.23 | 0.10 | 4.98 | 5.93 | 5.66 | -0.01 | 0.11 | -0.11 | 2.080 | 1.327 | 108.98 | 26.0 |
| 8.2 | 2.09 | 2.60 | 2.34 | 0.00 | -0.26 | 0.13 | 4.75 | 6.02 | 5.61 | 0.08 | 0.01 | -0.02 | 2.035 | 1.341 | 111.48 | 26.0 |
| 8.3 | 2.02 | 2.08 | 1.98 | -0.05 | -0.23 | 0.07 | 4.62 | 6.04 | 5.46 | 0.00 | -0.09 | 0.03 | 1.971 | 1.363 | 114.68 | 26.1 |
| 8.4 | 1.86 | 1.62 | 1.83 | 0.00 | -0.16 | 0.05 | 4.42 | 5.69 | 5.19 | -0.01 | -0.14 | 0.03 | 1.893 | 1.347 | 114.64 | 25.6 |
| 8.5 | 1.93 | 1.48 | 1.67 | 0.01 | -0.09 | 0.04 | 4.16 | 5.34 | 5.08 | 0.01 | -0.14 | 0.04 | 1.850 | 1.313 | 113.11 | 24.8 |
| 8.6 | 2.07 | 1.33 | 1.50 | 0.00 | -0.07 | 0.02 | 4.14 | 5.13 | 4.86 | 0.03 | -0.13 | 0.05 | 1.819 | 1.294 | 112.82 | 24.4 |
| 8.7 | 2.06 | 1.22 | 1.41 | -0.01 | -0.06 | -0.01 | 4.26 | 4.89 | 4.64 | 0.04 | -0.16 | 0.03 | 1.791 | 1.283 | 113.11 | 24.1 |
| 8.8 | 1.83 | 1.10 | 1.39 | -0.05 | 0.00 | 0.00 | 4.28 | 4.61 | 4.45 | 0.04 | -0.22 | 0.01 | 1.748 | 1.272 | 113.42 | 23.8 |
| 8.9 | 1.72 | 1.17 | 1.36 | -0.06 | 0.11 | 0.02 | 4.08 | 4.34 | 4.30 | -0.01 | -0.20 | 0.04 | 1.715 | 1.236 | 111.46 | 22.9 |
| 9.0 | 1.75 | 1.22 | 1.36 | -0.04 | 0.17 | -0.02 | 3.95 | 4.21 | 4.15 | -0.01 | -0.13 | 0.07 | 1.702 | 1.205 | 109.94 | 22.3 |
| 9.1 | 1.79 | 1.30 | 1.42 | -0.03 | 0.19 | -0.07 | 3.87 | 4.11 | 4.02 | -0.04 | -0.08 | 0.05 | 1.700 | 1.177 | 108.57 | 21.7 |
| 9.2 | 1.84 | 1.32 | 1.50 | 0.02 | 0.23 | -0.07 | 3.88 | 4.05 | 3.99 | 0.00 | 0.00 | 0.01 | 1.707 | 1.164 | 108.57 | 21.5 |
| 9.3 | 1.84 | 1.41 | 1.48 | -0.05 | 0.19 | -0.07 | 3.89 | 4.02 | 4.00 | 0.05 | 0.08 | -0.01 | 1.710 | 1.161 | 109.45 | 21.4 |
| 9.4 | 1.86 | 1.36 | 1.48 | -0.11 | 0.17 | -0.06 | 3.91 | 4.08 | 3.92 | -0.04 | 0.09 | -0.03 | 1.708 | 1.162 | 110.70 | 21.4 |
| 9.5 | 1.86 | 1.32 | 1.60 | -0.03 | 0.16 | -0.03 | 3.94 | 3.97 | 3.92 | -0.13 | 0.15 | -0.06 | 1.709 | 1.153 | 111.03 | 21.2 |
| 9.6 | 1.90 | 1.42 | 1.63 | 0.08 | 0.11 | 0.01 | 4.05 | 3.96 | 4.06 | -0.09 | 0.21 | -0.02 | 1.732 | 1.161 | 112.99 | 21.4 |
| 9.7 | 1.78 | 1.44 | 1.51 | 0.08 | 0.02 | -0.03 | 4.19 | 4.07 | 4.19 | 0.02 | 0.24 | 0.02 | 1.734 | 1.196 | 117.63 | 22.1 |
| 9.8 | 1.67 | 1.37 | 1.40 | 0.01 | -0.05 | -0.08 | 4.21 | 4.17 | 4.18 | 0.05 | 0.21 | -0.01 | 1.720 | 1.217 | 120.85 | 22.5 |
| 9.9 | 1.64 | 1.26 | 1.33 | -0.03 | -0.09 | -0.07 | 4.31 | 4.21 | 4.23 | 0.00 | 0.16 | -0.08 | 1.716 | 1.239 | 124.36 | 23.0 |
| 10.0 | 1.45 | 1.14 | 1.22 | 0.02 | -0.10 | -0.01 | 4.46 | 4.24 | 4.26 | -0.02 | 0.12 | -0.09 | 1.699 | 1.272 | 128.88 | 23.7 |
| 10.1 | 1.25 | 1.03 | 1.09 | 0.03 | -0.08 | 0.02 | 4.47 | 4.23 | 4.32 | 0.03 | 0.10 | -0.06 | 1.674 | 1.296 | 132.65 | 24.2 |
| 10.2 | 1.07 | 0.95 | 0.92 | -0.01 | -0.10 | 0.00 | 4.53 | 4.26 | 4.27 | 0.05 | 0.10 | -0.04 | 1.649 | 1.319 | 136.35 | 24.7 |
| 10.3 | 0.81 | 0.83 | 0.87 | -0.04 | -0.10 | 0.00 | 4.49 | 4.28 | 4.25 | 0.04 | 0.06 | -0.05 | 1.621 | 1.339 | 139.80 | 25.1 |
| 10.4 | 0.64 | 0.67 | 0.75 | -0.06 | -0.07 | 0.01 | 4.39 | 4.34 | 4.31 | 0.01 | 0.07 | -0.05 | 1.595 | 1.363 | 143.66 | 25.7 |
| 10.5 | 0.48 | 0.44 | 0.59 | -0.05 | -0.10 | 0.03 | 4.33 | 4.28 | 4.36 | -0.02 | 0.10 | -0.05 | 1.559 | 1.387 | 147.65 | 26.4 |
| 10.6 | 0.31 | 0.32 | 0.33 | -0.03 | -0.15 | 0.03 | 4.26 | 4.21 | 4.38 | -0.02 | 0.07 | -0.02 | 1.519 | 1.410 | 151.46 | 27.1 |
| 10.7 | 0.13 | 0.15 | 0.05 | -0.05 | -0.17 | -0.01 | 4.16 | 4.16 | 4.29 | -0.02 | 0.02 | -0.03 | 1.469 | 1.431 | 155.15 | 27.9 |
| 10.8 | -0.02 | -0.01 | -0.16 | -0.03 | -0.15 | 0.00 | 4.03 | 4.08 | 4.06 | -0.08 | -0.03 | -0.08 | 1.412 | 1.435 | 157.10 | 28.3 |
| 10.9 | -0.17 | -0.20 | -0.23 | 0.04 | -0.12 | 0.06 | 3.90 | 3.96 | 3.89 | -0.05 | -0.07 | -0.08 | 1.364 | 1.436 | 158.65 | 28.7 |
| 11.0 | -0.31 | -0.35 | -0.36 | 0.04 | -0.06 | 0.09 | 3.72 | 3.78 | 3.79 | -0.01 | -0.07 | -0.03 | 1.311 | 1.436 | 160.05 | 29.2 |
| 11.1 | -0.39 | -0.46 | -0.55 | 0.03 | -0.05 | 0.06 | 3.53 | 3.60 | 3.61 | 0.02 | -0.04 | -0.01 | 1.254 | 1.427 | 160.59 | 29.5 |
| 11.2 | -0.45 | -0.53 | -0.65 | -0.01 | -0.06 | 0.05 | 3.34 | 3.40 | 3.33 | 0.04 | -0.05 | 0.01 | 1.195 | 1.405 | 159.51 | 29.6 |
| 11.3 | -0.48 | -0.55 | -0.62 | -0.05 | -0.02 | 0.03 | 3.15 | 3.19 | 3.07 | 0.01 | -0.06 | 0.00 | 1.148 | 1.367 | 156.55 | 29.2 |
| 11.4 | -0.47 | -0.51 | -0.58 | -0.04 | -0.02 | 0.03 | 2.98 | 3.05 | 2.92 | -0.03 | -0.02 | 0.00 | 1.120 | 1.332 | 153.86 | 28.5 |
| 11.5 | -0.45 | -0.52 | -0.56 | -0.01 | -0.05 | 0.04 | 2.84 | 2.97 | 2.77 | -0.06 | -0.01 | -0.02 | 1.094 | 1.306 | 152.26 | 28.2 |
| 11.6 | -0.44 | -0.57 | -0.53 | 0.05 | -0.05 | 0.05 | 2.71 | 2.81 | 2.63 | -0.03 | -0.04 | 0.00 | 1.060 | 1.279 | 150.40 | 27.9 |
| 11.7 | -0.40 | -0.51 | -0.49 | 0.04 | -0.03 | 0.05 | 2.56 | 2.64 | 2.46 | 0.02 | -0.04 | 0.02 | 1.033 | 1.237 | 146.74 | 27.1 |
| 11.8 | -0.32 | -0.46 | -0.38 | -0.01 | -0.01 | 0.03 | 2.46 | 2.57 | 2.32 | 0.03 | -0.04 | 0.04 | 1.024 | 1.198 | 143.22 | 26.0 |
| 11.9 | -0.29 | -0.46 | -0.24 | -0.03 | 0.01 | 0.00 | 2.39 | 2.47 | 2.25 | 0.00 | -0.02 | 0.03 | 1.015 | 1.168 | 140.84 | 25.1 |
| 12.0 | -0.24 | -0.42 | -0.14 | -0.01 | 0.00 | 0.00 | 2.29 | 2.37 | 2.26 | -0.02 | 0.02 | 0.00 | 1.012 | 1.138 | 138.38 | 24.2 |
| 12.1 | -0.17 | -0.38 | -0.12 | 0.01 | -0.04 | 0.01 | 2.22 | 2.27 | 2.26 | -0.01 | 0.02 | 0.00 | 1.010 | 1.114 | 136.65 | 23.5 |
| 12.2 | -0.10 | -0.31 | -0.09 | 0.00 | -0.05 | 0.01 | 2.18 | 2.20 | 2.22 | 0.02 | 0.00 | -0.01 | 1.009 | 1.089 | 134.66 | 22.7 |
| 12.3 | -0.05 | -0.24 | -0.03 | -0.02 | -0.07 | 0.01 | 2.15 | 2.16 | 2.21 | 0.01 | 0.00 | -0.01 | 1.017 | 1.069 | 133.23 | 22.0 |
| 12.4 | 0.02 | -0.21 | -0.02 | -0.02 | -0.09 | 0.03 | 2.11 | 2.13 | 2.24 | -0.01 | -0.04 | -0.04 | 1.023 | 1.056 | 132.77 | 21.5 |
| 12.5 | 0.10 | -0.15 | -0.05 | 0.00 | -0.07 | 0.08 | 2.16 | 2.10 | 2.23 | -0.01 | -0.10 | -0.01 | 1.032 | 1.049 | 132.88 | 21.1 |
| 12.6 | 0.08 | -0.14 | -0.05 | 0.00 | 0.01 | 0.07 | 2.22 | 2.11 | 2.21 | 0.00 | -0.10 | 0.04 | 1.035 | 1.053 | 134.49 | 21.2 |
| 12.7 | 0.04 | -0.15 | -0.07 | -0.03 | 0.03 | 0.03 | 2.22 | 2.10 | 2.21 | 0.01 | -0.04 | 0.04 | 1.028 | 1.057 | 136.09 | 21.4 |
| 12.8 | -0.01 | -0.14 | -0.11 | -0.04 | 0.00 | 0.04 | 2.21 | 2.06 | 2.17 | -0.03 | -0.04 | 0.03 | 1.015 | 1.057 | 137.16 | 21.6 |
| 12.9 | -0.05 | -0.13 | -0.14 | 0.00 | 0.01 | 0.05 | 2.14 | 2.05 | 2.13 | -0.05 | -0.04 | 0.04 | 1.001 | 1.053 | 137.70 | 21.7 |
| 13.0 | -0.04 | -0.15 | -0.15 | 0.02 | 0.01 | 0.03 | 2.10 | 2.03 | 2.05 | -0.03 | -0.04 | 0.08 | 0.988 | 1.043 | 137.44 | 21.6 |
| 13.1 | -0.03 | -0.16 | -0.12 | 0.03 | 0.02 | -0.01 | 2.08 | 2.01 | 2.01 | -0.01 | -0.05 | 0.08 | 0.983 | 1.034 | 137.33 | 21.4 |
| 13.2 | -0.03 | -0.19 | -0.11 | 0.02 | 0.04 | -0.03 | 2.10 | 1.98 | 1.99 | 0.01 | -0.01 | 0.04 | 0.979 | 1.035 | 138.46 | 21.5 |
| 13.3 | -0.12 | -0.21 | -0.13 | 0.01 | 0.01 | -0.02 | 2.08 | 1.93 | 1.99 | 0.03 | 0.00 | 0.03 | 0.962 | 1.039 | 140.00 | 21.9 |
| 13.4 | -0.14 | -0.23 | -0.17 | -0.03 | 0.02 | -0.02 | 2.00 | 1.90 | 1.95 | 0.02 | -0.01 | 0.03 | 0.943 | 1.033 | 140.36 | 22.1 |
| 13.5 | -0.16 | -0.25 | -0.18 | -0.02 | 0.01 | -0.03 | 1.96 | 1.82 | 1.91 | -0.01 | 0.01 | 0.02 | 0.924 | 1.026 | 140.40 | 22.3 |
| 13.6 | -0.18 | -0.24 | -0.20 | -0.01 | -0.01 | -0.01 | 1.90 | 1.77 | 1.86 | -0.01 | 0.01 | 0.02 | 0.907 | 1.015 | 139.89 | 22.3 |
| 13.7 | -0.20 | -0.26 | -0.21 | -0.01 | -0.02 | -0.03 | 1.84 | 1.71 | 1.83 | -0.01 | 0.00 | 0.02 | 0.891 | 1.007 | 139.85 | 22.4 |
| 13.8 | -0.20 | -0.25 | -0.25 | -0.02 | -0.01 | -0.03 | 1.77 | 1.63 | 1.76 | -0.01 | -0.02 | 0.00 | 0.867 | 0.993 | 138.91 | 22.5 |
| 13.9 | -0.18 | -0.21 | -0.25 | -0.02 | 0.00 | -0.01 | 1.72 | 1.55 | 1.68 | -0.02 | -0.02 | 0.00 | 0.851 | 0.968 | 136.41 | 22.0 |
| 14.0 | -0.18 | -0.15 | -0.22 | -0.01 | 0.00 | -0.01 | 1.69 | 1.54 | 1.62 | -0.04 | -0.01 | 0.01 | 0.850 | 0.951 | 134.94 | 21.4 |
| 14.1 | -0.22 | -0.15 | -0.21 | 0.02 | -0.01 | -0.02 | 1.63 | 1.54 | 1.58 | -0.04 | -0.01 | 0.00 | 0.837 | 0.946 | 135.21 | 21.6 |
| 14.2 | -0.21 | -0.16 | -0.21 | 0.03 | 0.00 | -0.01 | 1.54 | 1.48 | 1.53 | -0.01 | -0.03 | -0.01 | 0.818 | 0.929 | 133.64 | 21.5 |
| 14.3 | -0.16 | -0.14 | -0.21 | 0.02 | 0.01 | 0.00 | 1.48 | 1.44 | 1.48 | 0.00 | -0.02 | 0.00 | 0.808 | 0.907 | 131.43 | 21.0 |
| 14.4 | -0.13 | -0.12 | -0.21 | 0.00 | 0.01 | -0.01 | 1.45 | 1.40 | 1.42 | 0.01 | 0.00 | 0.01 | 0.800 | 0.890 | 129.96 | 20.7 |
| 14.5 | -0.13 | -0.10 | -0.18 | 0.00 | -0.01 | 0.00 | 1.41 | 1.36 | 1.34 | -0.02 | 0.00 | 0.00 | 0.788 | 0.871 | 128.02 | 20.3 |
| 14.6 | -0.11 | -0.08 | -0.14 | 0.02 | 0.00 | 0.00 | 1.35 | 1.32 | 1.29 | -0.01 | -0.01 | 0.01 | 0.780 | 0.847 | 125.35 | 19.7 |
| 14.7 | -0.07 | -0.05 | -0.10 | 0.01 | 0.00 | -0.01 | 1.31 | 1.29 | 1.25 | 0.00 | 0.01 | 0.01 | 0.779 | 0.826 | 123.00 | 19.0 |
| 14.8 | -0.06 | -0.04 | -0.05 | 0.02 | -0.02 | -0.01 | 1.28 | 1.26 | 1.23 | 0.00 | 0.00 | 0.00 | 0.777 | 0.809 | 121.42 | 18.5 |
| 14.9 | -0.04 | -0.02 | -0.05 | 0.03 | -0.01 | -0.01 | 1.24 | 1.23 | 1.21 | 0.02 | -0.02 | 0.02 | 0.771 | 0.794 | 119.90 | 18.1 |
| 15.0 | 0.00 | 0.01 | -0.03 | 0.01 | -0.01 | -0.03 | 1.19 | 1.20 | 1.15 | 0.02 | -0.02 | 0.00 | 0.764 | 0.770 | 117.02 | 17.5 |
| 15.1 | 0.04 | 0.02 | 0.03 | 0.01 | 0.00 | -0.02 | 1.17 | 1.18 | 1.10 | 0.02 | -0.02 | -0.02 | 0.768 | 0.748 | 114.48 | 16.7 |
| 15.5 | 0.15 | 0.13 | 0.12 | 0.01 | 0.01 | -0.01 | 1.01 | 1.06 | 1.02 | -0.01 | -0.02 | -0.01 | 0.767 | 0.672 | 105.53 | 14.2 |
| 16.0 | 0.39 | 0.31 | 0.34 | -0.03 | 0.00 | -0.01 | 0.93 | 0.92 | 0.93 | 0.01 | 0.01 | -0.01 | 0.817 | 0.566 | 91.78 | 9.8 |
| 16.5 | 0.66 | 0.58 | 0.61 | -0.02 | -0.01 | 0.01 | 0.88 | 0.83 | 0.83 | 0.00 | -0.01 | 0.00 | 0.912 | 0.464 | 77.55 | 5.8 |
| 17.0 | 1.35 | 1.18 | 1.12 | -0.04 | -0.03 | 0.01 | 1.08 | 1.06 | 0.86 | 0.01 | -0.04 | -0.01 | 1.182 | 0.423 | 72.87 | 4.3 |
| 17.5 | 1.02 | 0.88 | 1.18 | -0.03 | 0.08 | 0.03 | 2.24 | 1.97 | 2.07 | -0.09 | -0.01 | 0.04 | 1.296 | 0.808 | 143.29 | 12.5 |
| 18.0 | 0.20 | 0.44 | 0.40 | 0.10 | -0.02 | 0.00 | 2.35 | 2.01 | 2.41 | -0.04 | 0.00 | -0.02 | 1.146 | 0.984 | 179.47 | 17.7 |
| 18.5 | -0.25 | -0.15 | -0.28 | 0.04 | 0.04 | -0.06 | 1.93 | 2.10 | 2.27 | 0.02 | 0.00 | 0.04 | 0.971 | 1.082 | 202.90 | 23.2 |
| 19.0 | -0.73 | -0.63 | -0.94 | 0.02 | -0.07 | -0.02 | 1.75 | 1.71 | 1.78 | 0.09 | -0.02 | -0.04 | 0.756 | 1.155 | 222.46 | 31.6 |
| 19.5 | -0.73 | -0.79 | -0.71 | 0.01 | 0.04 | 0.02 | 0.99 | 0.97 | 0.89 | 0.00 | -0.02 | 0.02 | 0.480 | 0.987 | 194.98 | 39.3 |
| 20.0 | -0.44 | -0.36 | -0.36 | 0.00 | 0.00 | 0.00 | 0.75 | 0.72 | 0.76 | 0.00 | 0.02 | -0.01 | 0.473 | 0.782 | 158.55 | 32.0 |
| 20.5 | -0.32 | -0.24 | -0.28 | -0.01 | 0.00 | 0.01 | 0.66 | 0.67 | 0.69 | 0.00 | 0.01 | -0.01 | 0.474 | 0.711 | 147.69 | 29.2 |
| 21.0 | -0.23 | -0.17 | -0.23 | -0.01 | 0.00 | 0.00 | 0.58 | 0.67 | 0.64 | 0.00 | 0.01 | 0.00 | 0.475 | 0.661 | 140.68 | 27.4 |
| 21.5 | -0.17 | -0.18 | -0.20 | 0.00 | 0.00 | 0.00 | 0.51 | 0.60 | 0.57 | 0.00 | 0.00 | 0.00 | 0.449 | 0.621 | 135.28 | 27.8 |
| 22.0 | -0.11 | -0.16 | -0.17 | 0.00 | 0.00 | 0.01 | 0.47 | 0.50 | 0.47 | 0.01 | -0.01 | 0.01 | 0.419 | 0.570 | 127.09 | 28.3 |

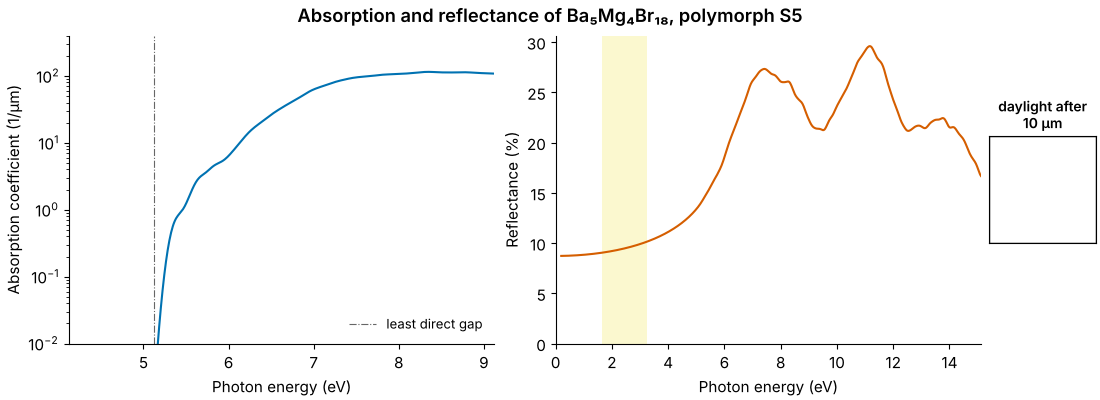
The absorption coefficient of the mean permittivity (left), and the reflectance face on as a mean over polarisations, smoothed by 0.05 eV (middle), moved up by 0.50 eV to HSE06's gap. Yellow marks the visible range. The square is the colour of daylight after 10 µm of the crystal, with no loss to reflection.

Daylight that has passed 10 µm of the crystal has the CIELAB coordinates L* 100, a* 0, b* 0, which is colourless. With no shift it has L* 100, a* 0, b* 0, which is colourless. Daylight and the eye are the CIE's standards, D65 and the observer of 1931.

These are the most prominent peaks of the mean ε₂ between bands below 15 eV, after smoothing by 0.1 eV. The shares are those of the transitions within 0.25 eV of each, by the shells on which they start and end.

| Energy (eV) | ε₂ | Largest shares |
| --- | --- | --- |
| 7.48 | 6.07 | Br p → Ba d 53%, Br p → Br p 15% and Br p → Br d 11% |

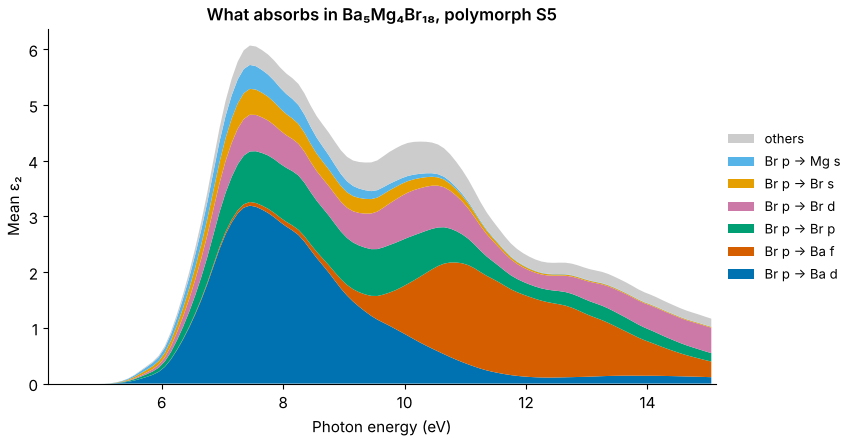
The mean ε₂, moved up by 0.50 eV to HSE06's gap, smoothed by 0.1 eV and split by the shells on which its transitions start and end. The shares are those at the coarser mesh's points, by the states' weights in the atoms' spheres.

#### Energy loss and films

A fast electron loses energy in proportion to −Im(1/ε), which peaks at a plasmon, where ε₁ passes through zero. A peak at which ε₁ stays far from zero comes from transitions between bands, and the main plasmon can lie above the range shown. Local fields, which are left out, move such peaks, and transitions above 30 eV count here only by their static part. The curve is highest near the end of its range, and isn't reliable there, since local fields can damp such a rise strongly and the calculated bands are running out.

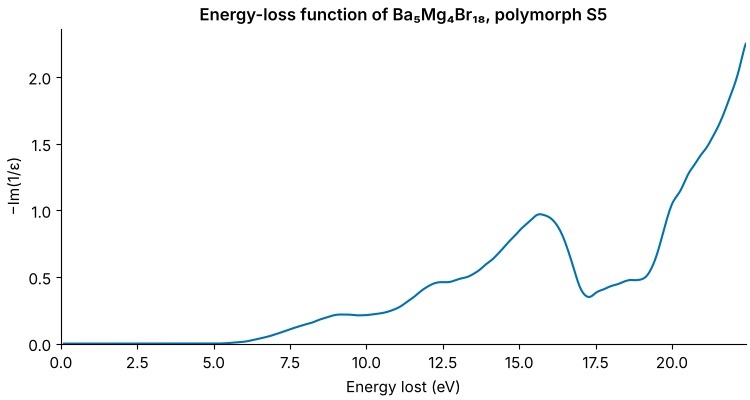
The loss function of the mean permittivity, as fast electrons would see it at small angles, moved up by 0.50 eV to HSE06's gap, smoothed by 0.1 eV.

| Peak (eV) | −Im(1/ε) | ε₁ there | ε₂ there |
| --- | --- | --- | --- |
| 15.68 | 0.97 | 0.22 | 0.97 |

A free-standing film of thickness d passes the share |(1 − r²) e^(iδ) / (1 − r² e^(2iδ))|² of the light, with r = (√ε − 1)/(√ε + 1) and δ = 2π √ε d/λ. The table gives it in %, for the mean permittivity.

| Wavelength (nm) | 50 nm | 200 nm | 1000 nm |
| --- | --- | --- | --- |
| 193 | 17.9 | 0.7 | 0.0 |
| 248 | 89.6 | 58.6 | 63.1 |
| 355 | 66.4 | 84.8 | 100.0 |
| 405 | 67.2 | 95.4 | 67.1 |
| 486 | 70.8 | 68.9 | 85.5 |
| 589 | 75.8 | 79.5 | 72.7 |
| 656 | 78.8 | 92.7 | 77.0 |
| 1064 | 89.7 | 77.7 | 70.2 |
| 1550 | 94.7 | 70.4 | 73.3 |
| 2500 | 97.8 | 78.9 | 70.6 |

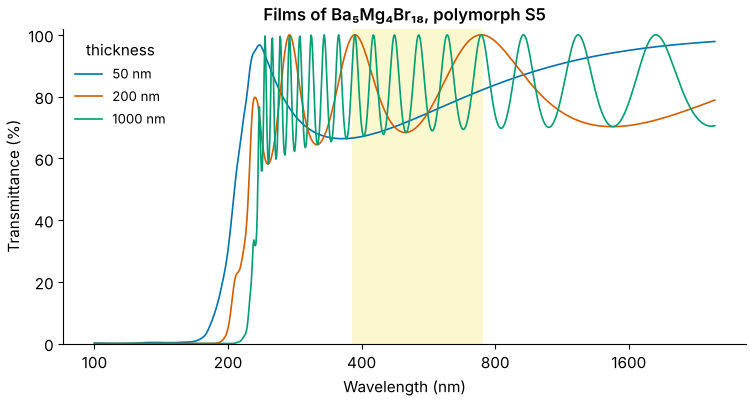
The transmittance of free-standing films of fine grains, with their interference fringes, moved up by 0.50 eV to HSE06's gap. Yellow marks the visible range.

#### Refractive index

Under the gap the principal indices are the roots of the tensor's eigenvalues, and the birefringence is the greatest less the least. The lattice's part, which lowers the index in the infrared, is left out.

| Wavelength (nm) | Least | Middle | Greatest | Mean | Birefringence |
| --- | --- | --- | --- | --- | --- |
| 248 | 2.147 | 2.151 | 2.160 | 2.153 | 0.013 |
| 355 | 1.948 | 1.954 | 1.957 | 1.953 | 0.010 |
| 405 | 1.917 | 1.923 | 1.926 | 1.922 | 0.009 |
| 486 | 1.889 | 1.895 | 1.898 | 1.894 | 0.009 |
| 589 | 1.870 | 1.876 | 1.879 | 1.875 | 0.009 |
| 656 | 1.863 | 1.868 | 1.871 | 1.867 | 0.009 |
| 1064 | 1.844 | 1.850 | 1.853 | 1.849 | 0.008 |
| 1550 | 1.838 | 1.844 | 1.847 | 1.843 | 0.008 |
| 2500 | 1.835 | 1.841 | 1.844 | 1.840 | 0.008 |
| 5000 | 1.834 | 1.839 | 1.842 | 1.838 | 0.008 |

The Abbe number is (n₅₈₉ − 1)/(n₄₈₆ − n₆₅₆) = 0.8748/0.02649 = 33. Infrared phonons and excitons, which are missing, would both lower it.

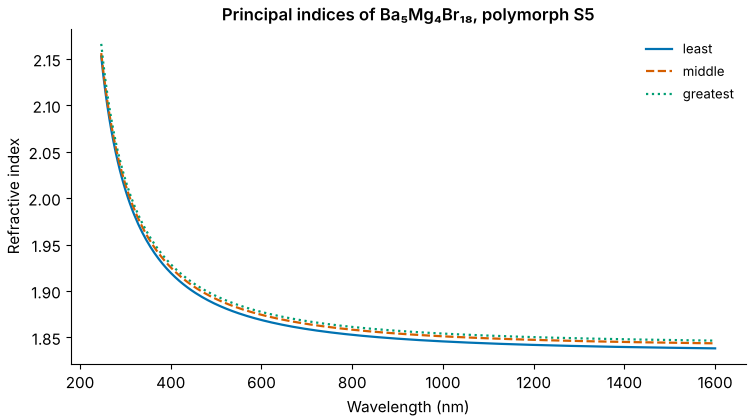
The three principal refractive indices where the crystal doesn't absorb by direct transitions, moved up by 0.50 eV to HSE06's gap. The lattice's part is left out.

Up to 3.84 eV the mean permittivity fits Sellmeier's form n² = 1.6306 + 1.7477 λ²/(λ² − 0.02514), with λ in µm, and misses by 1.5e-04 as a root mean square. From it come the group index, n − λ dn/dλ, and the dispersion of the group velocity, λ³/(2πc²) d²n/dλ². The lattice's part, which turns the dispersion negative in the infrared, is left out.

| Wavelength (nm) | Index | Group index | Dispersion (fs²/mm) |
| --- | --- | --- | --- |
| 355 | 1.953 | 2.231 | 675 |
| 405 | 1.922 | 2.117 | 505 |
| 486 | 1.894 | 2.017 | 361 |
| 589 | 1.875 | 1.953 | 268 |
| 656 | 1.867 | 1.929 | 230 |
| 1064 | 1.849 | 1.871 | 127 |
| 1550 | 1.843 | 1.853 | 84 |
| 2500 | 1.840 | 1.844 | 51 |

#### Excitons

The band structure's run gave the edges' curvatures along x, y and z, as inverse masses in units of the free electron's: 1.386, 0.073, 0.000 for holes and 2.257, 2.635, 0.924 for electrons. Their means are 0.486 and 1.939, so the reduced mass is μ = 1/(0.486 + 1.939) = 0.412. With the electronic permittivity ε = 3.38, the hydrogen model binds an exciton by 13.606 eV × μ/ε² = 492 meV, at a radius of 0.529 Å × ε/μ = 4.3 Å. That radius is under 8 Å, the least at which the model is trusted here, so the number only says that the exciton is tightly bound.

#### Error bars

Each value was found again from the coarser mesh's spectrum, and with the gap raised by its own error bar. Its error bar is the root of the sum of the two changes' squares. That covers the sampling of the Brillouin zone alone, and not along a₃, where both meshes have the same count. The last column has each value with r²SCAN+rVV10's own gap, and so shows how much it hangs on the functional. Neither covers excitons, local fields or the lattice's motion.

|  | Finer mesh | Coarser mesh | Gap raised by its error bar | ± | With no shift |
| --- | --- | --- | --- | --- | --- |
| Mean electronic permittivity after the shift | 3.378 | 3.378 | 3.371 | 0.007 | 3.512 |
| Least principal permittivity | 3.361 | 3.361 | 3.355 | 0.007 | 3.494 |
| Greatest principal permittivity | 3.392 | 3.391 | 3.385 | 0.007 | 3.526 |
| Mean index at 589 nm | 1.8748 | 1.8746 | 1.8726 | 0.0022 | 1.9182 |
| Birefringence at 589 nm without local fields | 0.0087 | 0.0089 | 0.0087 | 0.0001 | 0.0092 |
| Abbe number | 33.0 | 33.1 | 33.3 | 0.3 | 28.5 |
| Energy at which absorption first reaches 1 per µm (eV) | 5.460 | 5.556 | 5.486 | 0.099 | 4.980 |
| Absorption 0.5 eV above the least direct gap (1/µm) | 2.68 | 1.61 | 2.69 | 1.08 | 2.43 |
| Absorption 1 eV above the least direct gap (1/µm) | 9.76 | 10.08 | 9.81 | 0.32 | 8.92 |
| Reflectance at 589 nm (%) | 9.26 | 9.26 | 9.23 | 0.03 | 9.90 |

The error bar of HSE06's gaps is the 0.0276 eV between its two meshes, and covers the mesh alone.

#### Limits

The shift rests on HSE06. Another hybrid can give another gap, which the error bars don't cover.

The exciton's radius is too small for the hydrogen model, so its binding is only a rough size.

Local fields differ between the axes, so they can change the birefringence by far more than its error bar here. A self-consistent response to a field includes them, and this spectrum doesn't.

Gaussians at a few k-points give the absorption just above the edge as separate bumps, and what they spill under the least direct gap is cut from ε₂ but kept in ε₁. So the onset and any thin film's efficiency are rough.



Further known sources of error: the limited number of empty bands.

## Carrier masses of Ba5Mg4Br18 (S5)

The bands are VASP's, in r²SCAN, with a Hubbard U where the polymorph has one.

The values are those of state S5, which stands for the polymorph.

### The bands

The cell, in Å, is the one relaxed in r²SCAN+rVV10, with 54 atoms. Tensors below are in its Cartesian frame, directions in square brackets are the nearest short multiples of its vectors, within 8°, and k-points are fractions of its reciprocal vectors.

```
    7.0214     0.0023    -0.0073
    0.0510     8.1096     0.0020
    1.7041     1.4466    29.9810
```

The density was found in r²SCAN without spin–orbit coupling, in VASP, with plane waves to 500 eV on a 4×3×2 mesh. rVV10, which serves the forces, is left out.

VASP printed these iterations, with the energy, its change and the residuals:

```
       N       E                     dE             d eps       ncg     rms          rms(c)
DAV:   1    -0.903996144571E+03   -0.90400E+03   -0.11748E+01  7800   0.832E+00    0.229E+00
DAV:   2    -0.903986214158E+03    0.99304E-02   -0.93941E-01 10920   0.385E+00    0.151E+00
DAV:   3    -0.903906822046E+03    0.79392E-01   -0.30458E-01  9855   0.110E+00    0.412E-01
DAV:   4    -0.903911480327E+03   -0.46583E-02   -0.55981E-02  8985   0.446E-01    0.278E-01
DAV:   5    -0.903911160242E+03    0.32009E-03   -0.46939E-03 10545   0.188E-01    0.140E-01
DAV:   6    -0.903911282490E+03   -0.12225E-03   -0.98931E-04  8400   0.936E-02    0.407E-02
DAV:   7    -0.903911300812E+03   -0.18322E-04   -0.68503E-04  8790   0.535E-02    0.297E-02
DAV:   8    -0.903911295714E+03    0.50979E-05   -0.78339E-05  5340   0.251E-02
   1 F= -.90391130E+03 E0= -.90391130E+03  d E =-.346731E-24
```

Transport needs the bands' slopes within a few kT of each edge, which a uniform mesh smooths over where a valley is narrow. So the levels were found on a 6×6×2 mesh, and its spacing was then halved, up to three times, wherever a band bends sharply near an edge. That gave 53 distinct k-points, 40 of them on the uniform mesh. 46 valence and 19 conduction bands come within 1.2 eV of the edges, and BoltzTraP2 fitted each by a Fourier series that reaches 111 Å in real space. The density, the levels and the fit took 4126 s on 60 CPUs (AMD EPYC).

These are the levels in eV that VASP returned at those k-points, beginning with the nearest to either edge. V1 is the highest valence level and C1 the lowest conduction level.

| k | V3 | V2 | V1 | C1 | C2 | C3 |
| --- | --- | --- | --- | --- | --- | --- |
| (0, 0, 0.5) | 0.4111 | 0.5111 | 0.5945 | 5.3075 | 5.7142 | 5.8109 |
| (0, 0, 0) | 0.4128 | 0.5142 | 0.5944 | 5.2893 | 5.7709 | 5.8328 |
| (0, 0, 0.25) | 0.4119 | 0.5127 | 0.5944 | 5.2980 | 5.7453 | 5.8174 |
| (0, 0.083, 0.25) | 0.4101 | 0.5139 | 0.5934 | 5.3367 | 5.7616 | 5.8165 |
| (0, 0.083, 0.5) | 0.4103 | 0.5135 | 0.5934 | 5.3454 | 5.7482 | 5.7981 |
| (0, 0.083, −0.25) | 0.4116 | 0.5148 | 0.5934 | 5.3373 | 5.7658 | 5.8178 |
| (0, 0.083, 0) | 0.4115 | 0.5151 | 0.5933 | 5.3293 | 5.7705 | 5.8458 |
| (0, 0.167, 0.5) | 0.4076 | 0.5186 | 0.5903 | 5.4454 | 5.7720 | 5.8482 |
| (0, 0.167, 0) | 0.4067 | 0.5187 | 0.5902 | 5.4350 | 5.7638 | 5.8842 |
| (0, 0.333, 0) | 0.3929 | 0.5322 | 0.5803 | 5.6008 | 5.8826 | 5.9156 |
| (0, 0.333, 0.5) | 0.3923 | 0.5322 | 0.5803 | 5.6011 | 5.8849 | 5.9168 |
| (0, 0.5, 0.5) | 0.3844 | 0.5411 | 0.5744 | 5.6025 | 5.8928 | 6.0015 |
| (0, 0.5, 0) | 0.3854 | 0.5406 | 0.5743 | 5.6024 | 5.8927 | 6.0031 |
| (0.083, 0, 0.5) | 0.3995 | 0.4986 | 0.5664 | 5.3480 | 5.7602 | 5.8014 |
| (0.083, 0, 0.25) | 0.4022 | 0.5007 | 0.5663 | 5.3393 | 5.7815 | 5.8048 |
| (0.083, 0, −0.25) | 0.3996 | 0.4982 | 0.5661 | 5.3414 | 5.7603 | 5.8423 |
| (0.083, 0, 0) | 0.4027 | 0.5004 | 0.5660 | 5.3332 | 5.7720 | 5.8411 |
| (0.083, 0.083, 0.5) | 0.4017 | 0.5025 | 0.5651 | 5.3861 | 5.7689 | 5.8028 |
| (0.083, 0.083, 0.25) | 0.4025 | 0.5037 | 0.5649 | 5.3783 | 5.7628 | 5.8301 |
| (0.083, 0.083, −0.25) | 0.4028 | 0.5029 | 0.5647 | 5.3806 | 5.7594 | 5.8468 |
| (0.083, 0.083, 0) | 0.4036 | 0.5041 | 0.5645 | 5.3731 | 5.7582 | 5.8560 |
| (0.167, 0.5, 0) | 0.3863 | 0.4797 | 0.5018 | 5.5925 | 5.8828 | 5.9788 |
| (0.167, 0.5, 0.5) | 0.3855 | 0.4801 | 0.5018 | 5.5924 | 5.8827 | 5.9821 |
| (0.167, 0.333, 0) | 0.3899 | 0.4812 | 0.4982 | 5.6037 | 5.8482 | 5.9193 |
| (0.167, 0.333, 0.5) | 0.3919 | 0.4811 | 0.4982 | 5.6036 | 5.8509 | 5.9192 |
| (0.167, 0.167, 0) | 0.3791 | 0.4697 | 0.4980 | 5.5442 | 5.7385 | 5.8289 |
| (0.167, 0, 0.5) | 0.3738 | 0.4617 | 0.4977 | 5.4419 | 5.7478 | 5.8520 |
| (0.167, 0.167, 0.5) | 0.3767 | 0.4704 | 0.4977 | 5.5470 | 5.7424 | 5.8311 |
| (0.167, 0, 0) | 0.3781 | 0.4628 | 0.4963 | 5.4348 | 5.7439 | 5.8417 |
| (0.167, −0.167, 0.5) | 0.3729 | 0.4679 | 0.4953 | 5.5150 | 5.7901 | 5.8670 |
| (0.167, −0.333, 0) | 0.3740 | 0.4776 | 0.4952 | 5.5881 | 5.8422 | 5.9421 |
| (0.167, −0.167, 0) | 0.3718 | 0.4676 | 0.4951 | 5.5119 | 5.7859 | 5.8663 |
| (0.167, −0.333, 0.5) | 0.3737 | 0.4781 | 0.4950 | 5.5883 | 5.8431 | 5.9415 |
| (0.5, 0, 0) | 0.2874 | 0.3473 | 0.3945 | 5.4310 | 5.7709 | 5.8356 |
| (0.5, 0, 0.5) | 0.2848 | 0.3477 | 0.3942 | 5.4313 | 5.7689 | 5.8353 |
| (0.333, 0.5, 0) | 0.3166 | 0.3851 | 0.4432 | 5.5774 | 5.8830 | 5.9294 |
| (0.333, 0.5, 0.5) | 0.3171 | 0.3858 | 0.4428 | 5.5772 | 5.8835 | 5.9292 |
| (0.333, 0.333, 0) | 0.3105 | 0.3869 | 0.4367 | 5.5595 | 5.7865 | 5.9304 |
| (0.333, 0.333, 0.5) | 0.3108 | 0.3872 | 0.4365 | 5.5593 | 5.7875 | 5.9303 |
| (0.5, 0.5, 0) | 0.3091 | 0.3810 | 0.4347 | 5.5771 | 5.8660 | 5.9424 |
| (0.5, 0.5, 0.5) | 0.3092 | 0.3815 | 0.4343 | 5.5770 | 5.8658 | 5.9419 |
| (0.333, −0.333, 0.5) | 0.3399 | 0.3735 | 0.4272 | 5.5791 | 5.8752 | 5.9368 |
| (0.333, −0.333, 0) | 0.3411 | 0.3729 | 0.4269 | 5.5791 | 5.8737 | 5.9381 |
| (0.333, 0.167, 0) | 0.3026 | 0.3665 | 0.4234 | 5.5197 | 5.7331 | 5.8410 |
| (0.333, 0.167, 0.5) | 0.3035 | 0.3655 | 0.4233 | 5.5197 | 5.7336 | 5.8418 |
| (0.5, 0.333, 0) | 0.3092 | 0.3741 | 0.4208 | 5.5530 | 5.8540 | 5.9131 |
| (0.5, 0.333, 0.5) | 0.3097 | 0.3734 | 0.4207 | 5.5529 | 5.8541 | 5.9148 |
| (0.333, 0, 0) | 0.3029 | 0.3506 | 0.4162 | 5.4850 | 5.7396 | 5.8051 |
| (0.333, 0, 0.5) | 0.3032 | 0.3502 | 0.4158 | 5.4853 | 5.7402 | 5.8056 |
| (0.333, −0.167, 0.5) | 0.3282 | 0.3591 | 0.4158 | 5.5272 | 5.7922 | 5.8448 |
| (0.333, −0.167, 0) | 0.3312 | 0.3582 | 0.4152 | 5.5270 | 5.7900 | 5.8460 |
| (0.5, 0.167, 0) | 0.3007 | 0.3571 | 0.4011 | 5.4800 | 5.7841 | 5.8549 |
| (0.5, 0.167, 0.5) | 0.2983 | 0.3587 | 0.4003 | 5.4801 | 5.7834 | 5.8541 |

BoltzTraP2 returned 0.5945 eV for the valence band's top and 5.2893 eV for the conduction band's bottom. Their difference is a gap of 4.695 eV, against 4.622 eV in the run that relaxed the cell, which had rVV10 and other settings. A semilocal gap is too narrow, and a hybrid functional widens it by mixing in exact exchange. In separate runs in our DFT code, the dielectric-dependent hybrid of r²SCAN made this state's gap 1.934 eV wider than r²SCAN did, so for transport the two sides were moved that much further apart. That matters only for carriers that heat excites across it, and leaves the masses as they are.

A series can swing between its points, so 28 further k-points beside the edges were calculated and kept out of the fit:

| k | V1 calculated | V1 fitted | C1 calculated | C1 fitted |
| --- | --- | --- | --- | --- |
| (0.005, −0.012, −0.022) | 0.5943 | 0.5943 | 5.2903 | 5.2904 |
| (−0.026, −0.009, 0.056) | 0.5915 | 0.5916 | 5.2950 | 5.2945 |
| (−0.016, 0.032, −0.141) | 0.5933 | 0.5931 | 5.2998 | 5.3001 |
| (−0.068, 0.059, 0.114) | 0.5753 | 0.5738 | 5.3391 | 5.3423 |
| (0.005, −0.012, 0.478) | 0.5943 | 0.5944 | 5.3083 | 5.3083 |
| (−0.026, −0.009, −0.444) | 0.5916 | 0.5918 | 5.3114 | 5.3109 |
| (−0.016, 0.032, 0.359) | 0.5932 | 0.5931 | 5.3111 | 5.3112 |
| (−0.068, 0.059, −0.387) | 0.5755 | 0.5740 | 5.3494 | 5.3515 |
| (0.005, 0.155, −0.022) | 0.5906 | 0.5907 | 5.4181 | 5.4187 |
| (−0.026, 0.158, 0.056) | 0.5884 | 0.5872 | 5.4234 | 5.4252 |
| (−0.016, 0.199, −0.141) | 0.5880 | 0.5870 | 5.4833 | 5.4806 |
| (−0.068, 0.226, 0.114) | 0.5711 | 0.5658 | 5.5237 | 5.5198 |
| (0.005, 0.155, 0.478) | 0.5907 | 0.5908 | 5.4293 | 5.4298 |
| (−0.026, 0.158, −0.444) | 0.5885 | 0.5873 | 5.4335 | 5.4349 |
| (−0.016, 0.199, 0.359) | 0.5880 | 0.5870 | 5.4881 | 5.4848 |
| (−0.068, 0.226, −0.387) | 0.5712 | 0.5659 | 5.5263 | 5.5228 |
| (0.005, 0.322, −0.022) | 0.5808 | 0.5809 | 5.5990 | 5.5966 |
| (−0.026, 0.325, 0.056) | 0.5791 | 0.5777 | 5.5948 | 5.5947 |
| (−0.016, 0.365, −0.141) | 0.5780 | 0.5773 | 5.6023 | 5.6066 |
| (−0.068, 0.392, 0.114) | 0.5627 | 0.5592 | 5.5981 | 5.6031 |
| (−0.495, −0.012, −0.022) | 0.3946 | 0.3946 | 5.4313 | 5.4313 |
| (0.474, −0.009, 0.056) | 0.3950 | 0.3951 | 5.4329 | 5.4333 |
| (0.484, 0.032, −0.141) | 0.3948 | 0.3951 | 5.4336 | 5.4338 |
| (0.432, 0.059, 0.114) | 0.3990 | 0.4003 | 5.4477 | 5.4482 |
| (−0.495, −0.012, 0.478) | 0.3943 | 0.3943 | 5.4316 | 5.4316 |
| (0.474, −0.009, −0.444) | 0.3947 | 0.3948 | 5.4331 | 5.4336 |
| (0.484, 0.032, 0.359) | 0.3948 | 0.3949 | 5.4338 | 5.4339 |
| (0.432, 0.059, −0.387) | 0.3983 | 0.4001 | 5.4478 | 5.4483 |

Over all the bands, weighted by how near each level is to its edge, the root mean square miss is 1.9 meV. The series doesn't overshoot the calculated edges.

### Valleys and band edges

A valley is a minimum of a band's distance from the gap. Minima with a barrier of under 15 meV between them count as one valley, which is placed at a point of symmetry if it holds one, and its depth is that of its lowest point. These lie within 0.3 eV of their edge. Copies are those that symmetry makes, less any that are joined in that way, and more copies or bands hold more carriers at the same energy.

| Carriers | k | Depth (eV) | Copies | Bands |
| --- | --- | --- | --- | --- |
| holes | (0, 0, 0.5) | 0.000 | 1 | 1 |
| holes | (0, 0.5, 0.5) | 0.053 | 1 | 1 |
| holes | (0, 0, 0) | 0.182 | 1 | 1 |
| holes | (0, 0.5, 0) | 0.222 | 1 | 1 |
| holes | (0, 0.5, 0) | 0.299 | 1 | 1 |
| electrons | (0, 0, 0) | 0.000 | 1 | 1 |
| electrons | (0.5, 0, 0) | 0.142 | 1 | 1 |

The highest valence band is 0.20 eV wide among the calculated points, and the lowest conduction band 0.31 eV.

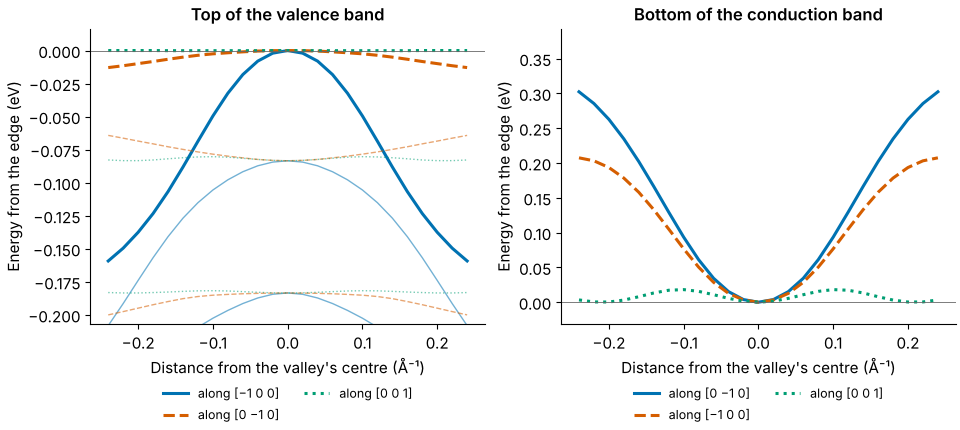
The interpolated bands of Ba5Mg4Br18 (S5) near each edge, in r²SCAN, along the three principal axes of that side's conductivity. Thick lines are the band at the edge, and thin ones any of the next three that come into view. The two panels have their own scales.

The band at the holes' edge, in eV from that edge, through k = (0, 0, 0.5):

| Distance (Å⁻¹) | Along [−1 0 0] | Along [0 −1 0] | Along [0 0 1] |
| --- | --- | --- | --- |
| −0.24 | −0.1592 | −0.0129 | 0.0000 |
| −0.22 | −0.1495 | −0.0115 | 0.0000 |
| −0.20 | −0.1375 | −0.0099 | 0.0000 |
| −0.18 | −0.1233 | −0.0083 | 0.0000 |
| −0.16 | −0.1067 | −0.0066 | −0.0001 |
| −0.14 | −0.0881 | −0.0050 | −0.0001 |
| −0.12 | −0.0686 | −0.0036 | −0.0001 |
| −0.10 | −0.0495 | −0.0025 | −0.0001 |
| −0.08 | −0.0323 | −0.0017 | −0.0001 |
| −0.06 | −0.0182 | −0.0010 | −0.0001 |
| −0.04 | −0.0080 | −0.0004 | −0.0001 |
| −0.02 | −0.0020 | −0.0001 | 0.0000 |
| 0.00 | 0.0000 | 0.0000 | 0.0000 |
| 0.02 | −0.0020 | −0.0001 | 0.0000 |
| 0.04 | −0.0080 | −0.0004 | −0.0001 |
| 0.06 | −0.0182 | −0.0010 | −0.0001 |
| 0.08 | −0.0323 | −0.0017 | −0.0001 |
| 0.10 | −0.0495 | −0.0025 | −0.0001 |
| 0.12 | −0.0686 | −0.0036 | −0.0001 |
| 0.14 | −0.0881 | −0.0050 | −0.0001 |
| 0.16 | −0.1067 | −0.0066 | −0.0001 |
| 0.18 | −0.1233 | −0.0083 | 0.0000 |
| 0.20 | −0.1375 | −0.0099 | 0.0000 |
| 0.22 | −0.1495 | −0.0115 | 0.0000 |
| 0.24 | −0.1592 | −0.0129 | 0.0000 |

Its rise is its mean move away from the gap at ±0.04 Å⁻¹, and a parabola has m/mₑ = 3.81 eV Å² × k² over that rise. These masses are the fitted series' at this one point, and the next section's average over all the warm carriers. A rise that is smaller than the fit's miss of 1.9 meV gives only a rough one.

| Along | Rise (meV) | Mass (mₑ) |
| --- | --- | --- |
| [−1 0 0] | 8.00 | 0.76 |
| [0 −1 0] | 0.40 | 15 |
| [0 0 1] | 0.10 | flat |

The band at the electrons' edge, in eV from that edge, through k = (0, 0, 0):

| Distance (Å⁻¹) | Along [0 −1 0] | Along [−1 0 0] | Along [0 0 1] |
| --- | --- | --- | --- |
| −0.24 | 0.3023 | 0.2074 | 0.0033 |
| −0.22 | 0.2854 | 0.2031 | 0.0004 |
| −0.20 | 0.2627 | 0.1935 | 0.0003 |
| −0.18 | 0.2346 | 0.1783 | 0.0031 |
| −0.16 | 0.2020 | 0.1579 | 0.0079 |
| −0.14 | 0.1663 | 0.1329 | 0.0133 |
| −0.12 | 0.1294 | 0.1051 | 0.0172 |
| −0.10 | 0.0935 | 0.0767 | 0.0181 |
| −0.08 | 0.0611 | 0.0504 | 0.0156 |
| −0.06 | 0.0344 | 0.0286 | 0.0108 |
| −0.04 | 0.0152 | 0.0127 | 0.0055 |
| −0.02 | 0.0038 | 0.0032 | 0.0015 |
| 0.00 | 0.0000 | 0.0000 | 0.0000 |
| 0.02 | 0.0038 | 0.0032 | 0.0015 |
| 0.04 | 0.0152 | 0.0127 | 0.0055 |
| 0.06 | 0.0344 | 0.0286 | 0.0108 |
| 0.08 | 0.0611 | 0.0504 | 0.0156 |
| 0.10 | 0.0935 | 0.0767 | 0.0181 |
| 0.12 | 0.1294 | 0.1051 | 0.0172 |
| 0.14 | 0.1663 | 0.1329 | 0.0133 |
| 0.16 | 0.2020 | 0.1579 | 0.0079 |
| 0.18 | 0.2346 | 0.1783 | 0.0031 |
| 0.20 | 0.2627 | 0.1935 | 0.0003 |
| 0.22 | 0.2854 | 0.2031 | 0.0004 |
| 0.24 | 0.3023 | 0.2074 | 0.0033 |

Its rises and masses are found in the same way.

| Along | Rise (meV) | Mass (mₑ) |
| --- | --- | --- |
| [0 −1 0] | 15.20 | 0.40 |
| [−1 0 0] | 12.70 | 0.48 |
| [0 0 1] | 5.50 | 1.1 |

### Effective masses

The mass that counts for conduction averages over every valley and band that the carriers occupy. With one time τ between collisions, σ = ne²τ/m, so the calculated σ/τ and n give the tensor 1/m without any knowledge of τ.

For holes at 300 K, BoltzTraP2 returned these densities and conductivities, with σ/τ in 10¹⁶ S/(m s):

| Fermi level into the band (eV) | Holes per cm³ | xx | xy | xz | yy | yz | zz |
| --- | --- | --- | --- | --- | --- | --- | --- |
| −0.240 | 1.31×10¹⁶ | 0.0387 | 0.0000 | 0.0000 | 0.0006 | 0.0000 | 0.0000 |
| −0.220 | 2.85×10¹⁶ | 0.0838 | −0.0001 | −0.0001 | 0.0013 | 0.0000 | 0.0000 |
| −0.200 | 6.17×10¹⁶ | 0.1817 | −0.0002 | −0.0002 | 0.0028 | 0.0000 | 0.0000 |
| −0.180 | 1.34×10¹⁷ | 0.3937 | −0.0004 | −0.0004 | 0.0060 | 0.0000 | 0.0000 |
| −0.160 | 2.90×10¹⁷ | 0.8530 | −0.0008 | −0.0009 | 0.0129 | 0.0000 | 0.0001 |
| −0.140 | 6.28×10¹⁷ | 1.8464 | −0.0018 | −0.0020 | 0.0280 | 0.0000 | 0.0002 |
| −0.120 | 1.36×10¹⁸ | 3.9907 | −0.0039 | −0.0042 | 0.0605 | 0.0001 | 0.0003 |
| −0.100 | 2.93×10¹⁸ | 8.5959 | −0.0084 | −0.0091 | 0.1298 | 0.0002 | 0.0007 |
| −0.080 | 6.28×10¹⁸ | 18.3836 | −0.0177 | −0.0195 | 0.2758 | 0.0003 | 0.0016 |
| −0.060 | 1.33×10¹⁹ | 38.7350 | −0.0361 | −0.0410 | 0.5733 | 0.0007 | 0.0033 |
| −0.040 | 2.75×10¹⁹ | 79.2408 | −0.0694 | −0.0839 | 1.1418 | 0.0015 | 0.0071 |
| −0.020 | 5.46×10¹⁹ | 153.6090 | −0.1194 | −0.1630 | 2.1122 | 0.0030 | 0.0146 |

Between those rows, the 1.0×10¹⁷ holes per cm³ of a net doping of 10¹⁷ have this σ/τ, in the same unit:

```
    0.2943    -0.0003    -0.0003
   -0.0003     0.0045     0.0000
   -0.0003     0.0000     0.0000
```

Dividing by ne²/mₑ = 0.2818, also in that unit, gives 1/m in 1/mₑ:

```
    1.044    -0.001    -0.001
   -0.001     0.016     0.000
   -0.001     0.000     0.000
```

Its principal masses are 0.96 along [1 0 0], over 30 along [0 1 0] and over 30 along [0 0 1]. The conductivity mass of grains side by side is their harmonic mean, 2.83 mₑ. The Fermi level lies 0.188 eV from the edge, inside the gap, where one parabolic band of free electrons would hold 1.77×10¹⁶ per cm³. The density-of-states mass is therefore (1.00×10¹⁷/1.77×10¹⁶)^(2/3) = 3.17 mₑ.

With four different tenths of the k-points left out of the fit, though never the two at the edges, the conductivity mass is 2.837, 2.841, 2.861 and 2.838. Its largest change, 0.032 mₑ, is taken as the error from the sampling.

For electrons at 300 K, BoltzTraP2 returned these densities and conductivities, with σ/τ in 10¹⁶ S/(m s):

| Fermi level into the band (eV) | Electrons per cm³ | xx | xy | xz | yy | yz | zz |
| --- | --- | --- | --- | --- | --- | --- | --- |
| −0.180 | 1.16×10¹⁶ | 0.0607 | 0.0008 | −0.0001 | 0.0762 | 0.0002 | 0.0047 |
| −0.160 | 2.50×10¹⁶ | 0.1314 | 0.0017 | −0.0002 | 0.1652 | 0.0003 | 0.0103 |
| −0.140 | 5.42×10¹⁶ | 0.2846 | 0.0038 | −0.0004 | 0.3577 | 0.0007 | 0.0222 |
| −0.120 | 1.17×10¹⁷ | 0.6156 | 0.0082 | −0.0009 | 0.7739 | 0.0015 | 0.0479 |
| −0.100 | 2.53×10¹⁷ | 1.3283 | 0.0179 | −0.0020 | 1.6701 | 0.0033 | 0.1030 |
| −0.080 | 5.44×10¹⁷ | 2.8515 | 0.0394 | −0.0043 | 3.5861 | 0.0070 | 0.2189 |
| −0.060 | 1.16×10¹⁸ | 6.0560 | 0.0877 | −0.0090 | 7.6197 | 0.0147 | 0.4557 |
| −0.040 | 2.41×10¹⁸ | 12.5864 | 0.1992 | −0.0182 | 15.8527 | 0.0293 | 0.9090 |
| −0.020 | 4.85×10¹⁸ | 25.1262 | 0.4638 | −0.0346 | 31.7124 | 0.0544 | 1.6777 |
| 0.000 | 9.19×10¹⁸ | 46.9417 | 1.0874 | −0.0598 | 59.4798 | 0.0895 | 2.7357 |
| +0.020 | 1.60×10¹⁹ | 80.0159 | 2.4549 | −0.0926 | 102.0950 | 0.1264 | 3.7999 |
| +0.040 | 2.56×10¹⁹ | 122.9310 | 5.0816 | −0.1303 | 158.6440 | 0.1533 | 4.4843 |
| +0.060 | 3.80×10¹⁹ | 171.1870 | 9.4214 | −0.1711 | 224.7780 | 0.1650 | 4.6424 |
| +0.080 | 5.33×10¹⁹ | 219.7360 | 15.7047 | −0.2126 | 295.8230 | 0.1640 | 4.3997 |
| +0.100 | 7.26×10¹⁹ | 264.9250 | 23.9238 | −0.2512 | 369.2110 | 0.1553 | 3.9499 |
| +0.120 | 9.83×10¹⁹ | 304.6440 | 33.8630 | −0.2848 | 444.8170 | 0.1449 | 3.4306 |

Between those rows, the 1.0×10¹⁷ electrons per cm³ of a net doping of 10¹⁷ have this σ/τ, in the same unit:

```
    0.5245     0.0070    -0.0008
    0.0070     0.6594     0.0013
   -0.0008     0.0013     0.0409
```

Dividing by ne²/mₑ = 0.2818, also in that unit, gives 1/m in 1/mₑ:

```
    1.861     0.025    -0.003
    0.025     2.340     0.005
   -0.003     0.005     0.145
```

Its principal masses are 0.43 along [0 1 0], 0.54 along [1 0 0] and 6.9 along [0 0 1]. The conductivity mass of grains side by side is their harmonic mean, 0.690 mₑ. The Fermi level lies 0.124 eV from the edge, inside the gap, where one parabolic band of free electrons would hold 2.05×10¹⁷ per cm³. The density-of-states mass is therefore (1.00×10¹⁷/2.05×10¹⁷)^(2/3) = 0.619 mₑ.

With four different tenths of the k-points left out of the fit, though never the two at the edges, the conductivity mass is 0.6889, 0.6910, 0.7010 and 0.6900. Its largest change, 0.011 mₑ, is taken as the error from the sampling. BoltzTraP2's four fits and sums, for both carriers, took 29 s on 4 CPUs (Intel Xeon).

Hotter carriers reach further from the edge, where a band is no longer a parabola and other valleys begin:

| Carriers | T (K) | Lightest | Middle | Heaviest | Conductivity mass | Density-of-states mass |
| --- | --- | --- | --- | --- | --- | --- |
| holes | 300 | 0.957 | over 30 | over 30 | 2.83 | 3.17 |
| holes | 600 | 1.60 | over 30 | over 30 | 4.72 | 2.94 |
| holes | 900 | 2.62 | over 30 | over 30 | 7.67 | 3.01 |
| electrons | 300 | 0.427 | 0.538 | 6.90 | 0.690 | 0.619 |
| electrons | 600 | 0.622 | 0.872 | 22.1 | 1.07 | 0.672 |
| electrons | 900 | 1.01 | 1.57 | over 30 | 1.83 | 0.783 |

### The undoped crystal

A band holds carriers as N = 2(m kT/2πħ²)^(3/2) levels at its edge would, with m the density-of-states mass above. Heat then excites nᵢ = √(N_c N_v) exp(−E_g/2kT) of each kind. The gap is 4.695 + 1.934 = 6.629 eV, with the correction from the dielectric-dependent hybrid of r²SCAN, and is kept at its value for atoms at rest. Hybrids differ in how much exact exchange they mix in, and so in the gap. In the calculation of this polymorph's optics, HSE06 widens it by 5.124 − 4.623 = 0.501 eV. That would multiply nᵢ at 300 K by exp((1.934 − 0.501) eV/2kT), which is about 1.1×10¹², and shows how uncertain nᵢ is.

| T (K) | N_c (per cm³) | N_v (per cm³) | E_g/2kT | nᵢ (per cm³) | Fermi level above the valence top (eV) |
| --- | --- | --- | --- | --- | --- |
| 300 | 1.22×10¹⁹ | 1.41×10²⁰ | 128.21 | 8.69×10⁻³⁷ | 3.346 |
| 600 | 3.91×10¹⁹ | 3.59×10²⁰ | 64.10 | 1.71×10⁻⁸ | 3.372 |
| 900 | 9.03×10¹⁹ | 6.80×10²⁰ | 42.74 | 68.3 | 3.393 |

### The Hall effect

With one kind of carrier alone, a Hall measurement gives n/r in place of the carriers' density n. With one time between collisions, the factor r is 1 for a single parabolic band, and departs from it where bands are warped or where light and heavy carriers conduct together. The sums were taken on a mesh of 75×63×21. For each carrier, S is the sum of v²(−∂f/∂E) along an axis, in 1/mₑ, and A is that of the slopes times the band's curvature in the plane of two axes, in 1/mₑ². For a field along axis 3, r₃ = A₁₂/(S₁S₂), and likewise for the others. None is given where the carriers would have to move along an axis with a mass over 3, since they would hop. A time that changes with energy would raise r. The fit and these sums took 13 s on 16 CPUs (Intel Xeon).

For electrons, axes 1, 2 and 3 lie along [0 −1 0], [−1 0 0] and [0 0 1].

| T (K) | Per cm³ | S₁ | S₂ | S₃ | A₂₃ | A₁₃ | A₁₂ | r₃ |
| --- | --- | --- | --- | --- | --- | --- | --- | --- |
| 300 | 10¹⁷ | 2.341 | 1.860 | 0.1450 | 0.3157 | 0.3795 | 4.450 | 1.02 |
| 300 | 10¹⁹ | 2.295 | 1.804 | 0.1028 | 0.2258 | 0.2720 | 4.262 | 1.03 |
| 300 | 10²⁰ | 1.606 | 1.077 | 0.01207 | 0.02332 | 0.03059 | 2.030 | 1.18 |
| 600 | 10¹⁷ | 1.603 | 1.152 | 0.04534 | 0.09814 | 0.1192 | 2.486 | 1.35 |
| 600 | 10¹⁹ | 1.545 | 1.096 | 0.03825 | 0.08262 | 0.1007 | 2.334 | 1.38 |
| 600 | 10²⁰ | 1.111 | 0.7003 | 0.01166 | 0.02364 | 0.02991 | 1.302 | 1.68 |
| 900 | 10¹⁷ | 0.9825 | 0.6422 | 0.01876 | 0.03863 | 0.04768 | 1.270 | 2.02 |
| 900 | 10¹⁹ | 0.9544 | 0.6182 | 0.01719 | 0.03513 | 0.04348 | 1.210 | 2.06 |
| 900 | 10²⁰ | 0.7469 | 0.4468 | 0.009038 | 0.01688 | 0.02150 | 0.8012 | 2.41 |

### Limits

A mass's error bar is its largest change when a tenth of the k-points is left out of the fit. That covers the sampling alone, and not the functional or the model. Along [0 1 0] and [0 0 1] the holes' mass is over 3, so their motion that way would be by hopping, and band transport's values along it aren't to be believed. Along [0 0 1] the electrons' mass is over 3, so their motion that way would be by hopping, and band transport's values along it aren't to be believed. Spin–orbit coupling is left out of S5, though heavy elements make up much of a band edge in the run that relaxed the cell, so that side's mass is uncertain. No Boltzmann mobility is given. It would need the static permittivity and the elastic constants of this cell from DFT. Whether the crystal can be doped is a question for its defects.

## Thermoelectric transport in Ba5Mg4Br18 (S5)

The bands are VASP's, in r²SCAN, with a Hubbard U where the polymorph has one.

The values are those of state S5, which stands for the polymorph. The bands, and any rates of scattering, are those of the calculation of the carriers.

### From the bands alone

The Seebeck coefficient S is the mean entropy that a carrier takes with it, over its charge. It depends on how the time between collisions changes with energy, and not on its size, so with few carriers, all of one kind, the bands nearly settle it. Rigid bands are filled to each doping. Two simple models show how much it hangs on the scattering: one time for all carriers, and a rate in proportion to the density of states, as sound waves give. σ/τ is the conductivity for each second of that one time. A mean S is tr(σS)/tr σ, in which each direction counts by its conductivity, so off-diagonal terms can put it outside the three entries shown. The second model's rate can turn the sign of S, which is that model's doing and no prediction. Where heat excites about as many carriers as the doping gives, electrons and holes cancel in S, which then hangs on the gap and on the ratio of their times.

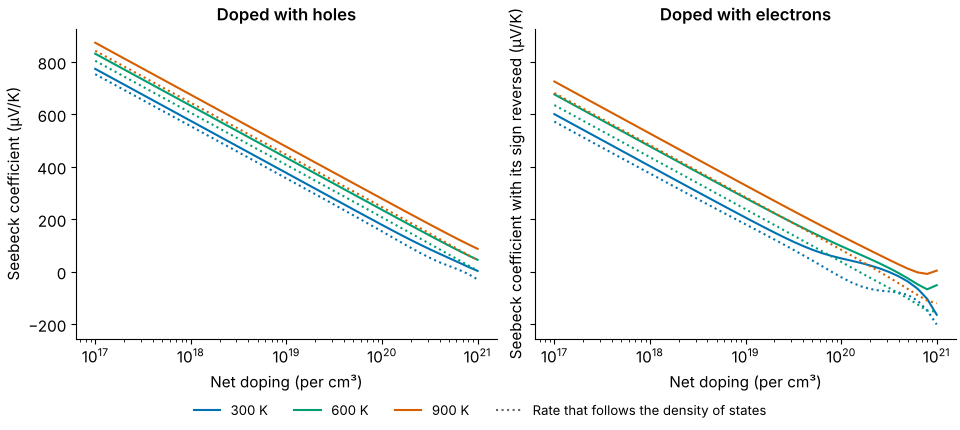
The Seebeck coefficient of Ba5Mg4Br18 (S5) from its bands alone, for grains side by side. Solid lines give every carrier the same time between collisions, and dotted ones a rate of scattering in proportion to the density of states.

With holes, BoltzTraP2's sums give the following, with S in μV/K:

| T (K) | Net doping per cm³ | Fermi level into the band (eV) | S xx | S yy | S zz | Mean S | Mean S in the second model | σ/τ (S/(m s)) |
| --- | --- | --- | --- | --- | --- | --- | --- | --- |
| 300 | 10¹⁷ | −0.188 | +774 | +744 | +907 | +774 | +753 | 9.96×10¹⁴ |
| 300 | 3×10¹⁷ | −0.159 | +680 | +649 | +813 | +679 | +659 | 2.99×10¹⁵ |
| 300 | 10¹⁸ | −0.128 | +576 | +546 | +709 | +575 | +555 | 9.95×10¹⁵ |
| 300 | 3×10¹⁸ | −0.099 | +481 | +451 | +614 | +481 | +460 | 2.98×10¹⁶ |
| 300 | 10¹⁹ | −0.068 | +377 | +349 | +511 | +377 | +356 | 9.88×10¹⁶ |
| 300 | 3×10¹⁹ | −0.038 | +282 | +257 | +416 | +282 | +261 | 2.91×10¹⁷ |
| 300 | 10²⁰ | 0.000 | +179 | +167 | +311 | +179 | +154 | 9.13×10¹⁷ |
| 300 | 3×10²⁰ | +0.045 | +90 | +115 | +198 | +90 | +58 | 2.24×10¹⁸ |
| 300 | 10²¹ | +0.127 | +1 | +114 | +214 | +3 | −29 | 3.73×10¹⁸ |
| 600 | 10¹⁷ | −0.423 | +831 | +884 | +1083 | +832 | +805 | 5.97×10¹⁴ |
| 600 | 3×10¹⁷ | −0.366 | +736 | +790 | +989 | +737 | +710 | 1.79×10¹⁵ |
| 600 | 10¹⁸ | −0.304 | +632 | +686 | +885 | +633 | +606 | 5.96×10¹⁵ |
| 600 | 3×10¹⁸ | −0.247 | +537 | +592 | +790 | +538 | +511 | 1.79×10¹⁶ |
| 600 | 10¹⁹ | −0.185 | +434 | +489 | +686 | +435 | +407 | 5.92×10¹⁶ |
| 600 | 3×10¹⁹ | −0.127 | +339 | +396 | +592 | +340 | +313 | 1.75×10¹⁷ |
| 600 | 10²⁰ | −0.060 | +235 | +299 | +488 | +236 | +208 | 5.54×10¹⁷ |
| 600 | 3×10²⁰ | +0.007 | +141 | +222 | +395 | +143 | +111 | 1.43×10¹⁸ |
| 600 | 10²¹ | +0.103 | +42 | +149 | +295 | +46 | +5 | 2.88×10¹⁸ |
| 900 | 10¹⁷ | −0.684 | +871 | +955 | +1148 | +873 | +843 | 3.67×10¹⁴ |
| 900 | 3×10¹⁷ | −0.599 | +777 | +860 | +1053 | +779 | +748 | 1.10×10¹⁵ |
| 900 | 10¹⁸ | −0.506 | +673 | +757 | +949 | +675 | +644 | 3.67×10¹⁵ |
| 900 | 3×10¹⁸ | −0.421 | +578 | +662 | +855 | +580 | +550 | 1.10×10¹⁶ |
| 900 | 10¹⁹ | −0.327 | +474 | +559 | +751 | +477 | +446 | 3.65×10¹⁶ |
| 900 | 3×10¹⁹ | −0.241 | +380 | +465 | +656 | +382 | +351 | 1.08×10¹⁷ |
| 900 | 10²⁰ | −0.145 | +276 | +363 | +551 | +279 | +247 | 3.47×10¹⁷ |
| 900 | 3×10²⁰ | −0.052 | +182 | +274 | +454 | +185 | +151 | 9.32×10¹⁷ |
| 900 | 10²¹ | +0.066 | +83 | +182 | +343 | +88 | +44 | 2.16×10¹⁸ |

With four different tenths of the k-points left out of the fit, the mean S at 300 K and 10¹⁹ holes per cm³ is +376.8, +377.0, +377.6 and +377.0.

With electrons, BoltzTraP2's sums give the following, with S in μV/K:

| T (K) | Net doping per cm³ | Fermi level into the band (eV) | S xx | S yy | S zz | Mean S | Mean S in the second model | σ/τ (S/(m s)) |
| --- | --- | --- | --- | --- | --- | --- | --- | --- |
| 300 | 10¹⁷ | −0.124 | −601 | −607 | −512 | −601 | −573 | 4.08×10¹⁵ |
| 300 | 3×10¹⁷ | −0.096 | −506 | −512 | −418 | −507 | −478 | 1.22×10¹⁶ |
| 300 | 10¹⁸ | −0.064 | −403 | −409 | −314 | −403 | −375 | 4.07×10¹⁶ |
| 300 | 3×10¹⁸ | −0.034 | −308 | −314 | −219 | −309 | −282 | 1.21×10¹⁷ |
| 300 | 10¹⁹ | +0.003 | −205 | −212 | −113 | −207 | −181 | 3.95×10¹⁷ |
| 300 | 3×10¹⁹ | +0.048 | −114 | −124 | −20 | −119 | −89 | 1.09×10¹⁸ |
| 300 | 10²⁰ | +0.121 | −38 | −60 | +50 | −51 | +20 | 2.53×10¹⁸ |
| 300 | 3×10²⁰ | +0.196 | +26 | −16 | +86 | −3 | +74 | 3.54×10¹⁸ |
| 300 | 10²¹ | +0.321 | +158 | +168 | −329 | +164 | +201 | 9.37×10¹⁷ |
| 600 | 10¹⁷ | −0.309 | −668 | −685 | −590 | −677 | −636 | 2.63×10¹⁵ |
| 600 | 3×10¹⁷ | −0.252 | −573 | −590 | −495 | −582 | −541 | 7.88×10¹⁵ |
| 600 | 10¹⁸ | −0.189 | −469 | −487 | −391 | −478 | −437 | 2.62×10¹⁶ |
| 600 | 3×10¹⁸ | −0.132 | −375 | −392 | −297 | −384 | −342 | 7.79×10¹⁶ |
| 600 | 10¹⁹ | −0.066 | −272 | −290 | −193 | −281 | −239 | 2.52×10¹⁷ |
| 600 | 3×10¹⁹ | −0.002 | −179 | −199 | −100 | −190 | −144 | 6.90×10¹⁷ |
| 600 | 10²⁰ | +0.080 | −83 | −108 | −8 | −98 | −38 | 1.71×10¹⁸ |
| 600 | 3×10²⁰ | +0.172 | +3 | −30 | +4 | −19 | +57 | 2.68×10¹⁸ |
| 600 | 10²¹ | +0.334 | +67 | +50 | −278 | +51 | +152 | 1.41×10¹⁸ |
| 900 | 10¹⁷ | −0.528 | −714 | −734 | −672 | −726 | −682 | 1.54×10¹⁵ |
| 900 | 3×10¹⁷ | −0.443 | −619 | −640 | −577 | −631 | −587 | 4.63×10¹⁵ |
| 900 | 10¹⁸ | −0.349 | −515 | −536 | −474 | −527 | −483 | 1.54×10¹⁶ |
| 900 | 3×10¹⁸ | −0.263 | −421 | −441 | −380 | −433 | −389 | 4.59×10¹⁶ |
| 900 | 10¹⁹ | −0.169 | −317 | −338 | −278 | −330 | −285 | 1.49×10¹⁷ |
| 900 | 3×10¹⁹ | −0.079 | −223 | −245 | −190 | −236 | −190 | 4.19×10¹⁷ |
| 900 | 10²⁰ | +0.027 | −122 | −146 | −116 | −137 | −84 | 1.13×10¹⁸ |
| 900 | 3×10²⁰ | +0.141 | −30 | −60 | −142 | −50 | +16 | 2.04×10¹⁸ |
| 900 | 10²¹ | +0.323 | +25 | −10 | −231 | −4 | +121 | 1.91×10¹⁸ |

With four different tenths of the k-points left out of the fit, the mean S at 300 K and 10¹⁹ electrons per cm³ is −206.4, −206.5, −207.4 and −206.4.

### Limits

The error bar on a Seebeck coefficient from the bands alone is its largest change when a tenth of the k-points is left out of the fit. That covers the sampling alone, and not the functional or the model. Along [0 1 0] and [0 0 1] the holes' mass is over 3, so their motion that way would be by hopping, and band transport's values along it aren't to be believed. Along [0 0 1] the electrons' mass is over 3, so their motion that way would be by hopping, and band transport's values along it aren't to be believed. Spin–orbit coupling is left out of S5, though heavy elements make up much of a band edge in the run that relaxed the cell, so that side's mass is uncertain. No power factor is given. It would need the static permittivity and the elastic constants of this cell from DFT. The bands are taken as rigid, and as they are at 0 K. Whether the crystal can be doped so far, or survives these temperatures, isn't decided here.
